# Simulated properties of Ba12Zr2Ti2Si3Ge3Pb2O36, polymorph F3

The nominal charges in Ba12Zr2Ti2Si3Ge3Pb2O36 are Ba +2, Zr +4, Ti +4, Si +4, Ge +4, Pb +4 and O -2. A structure search gave the polymorphs and their orderings their names. “The learned potential” is the interatomic potential of that search. Our DFT code, like VASP, is a plane-wave DFT code. These logs supplement a report on the compound, whose other calculations supply the inputs that aren't derived here.

F3-1, one ordering of polymorph F3, as relaxed in r²SCAN+rVV10 with no U, in fractional coordinates:
P1; a 10.153, b 10.357, c 10.367, α 67.5, β 61.1, γ 78.1
Ba 0.340 0.621 0.484
Ba 0.974 0.877 0.383
Ba 0.983 0.616 0.132
Ba 0.634 0.897 0.062
Ba 0.643 0.611 0.788
Ba 0.304 0.888 0.706
Ba 0.318 0.132 0.948
Ba 0.995 0.393 0.870
Ba 0.981 0.146 0.602
Ba 0.626 0.333 0.587
Ba 0.622 0.095 0.352
Ba 0.350 0.327 0.206
Zr 0.311 0.740 0.099
Zr 0.979 0.006 0.004
Ti 0.996 0.519 0.496
Ti 0.987 0.237 0.235
Si 0.613 0.961 0.724
Si 0.286 0.982 0.314
Si 0.699 0.269 0.915
Ge 0.690 0.734 0.390
Ge 0.262 0.256 0.607
Ge 0.289 0.523 0.868
Pb 0.956 0.781 0.749
Pb 0.656 0.490 0.175
O 0.983 0.609 0.619
O 0.312 0.868 0.221
O 0.155 0.626 0.801
O 0.157 0.887 0.038
O 0.119 0.635 0.303
O 0.492 0.854 0.896
O 0.662 0.630 0.304
O 0.978 0.880 0.898
O 0.921 0.405 0.424
O 0.700 0.871 0.607
O 0.787 0.633 0.966
O 0.200 0.893 0.499
O 0.306 0.618 0.975
O 0.505 0.083 0.666
O 0.450 0.603 0.172
O 0.520 0.814 0.474
O 0.801 0.634 0.485
O 0.818 0.870 0.227
O 0.996 0.132 0.114
O 0.463 0.533 0.709
O 0.168 0.105 0.270
O 0.143 0.382 0.528
O 0.123 0.142 0.792
O 0.526 0.350 0.378
O 0.724 0.016 0.763
O 0.054 0.353 0.313
O 0.790 0.127 0.977
O 0.874 0.387 0.166
O 0.851 0.145 0.417
O 0.201 0.368 0.009
O 0.317 0.146 0.497
O 0.657 0.360 0.032
O 0.314 0.348 0.683
O 0.547 0.244 0.916
O 0.446 0.049 0.241
O 0.818 0.360 0.738
Ba has 8 to 11 O at 2.60–3.29 Å (uncounted ones from 3.18); Zr has 6 O at 1.99–2.19 Å; Ti has 5 O at 1.74–2.14 Å, not counting any longer bonds; Si has 4 O at 1.60–1.69 Å; Ge has 4 O at 1.72–1.84 Å; Pb has 5 or 6 O at 2.01–2.62 Å; O–O contacts of 1.45 Å.
By those neighbours, the Ba polyhedra share corners, edges and faces with one another and form a three-dimensional network; the Zr polyhedra share corners with one another and form isolated groups; no two Ti share an anion; no two Si share an anion; no two Ge share an anion; the Pb polyhedra share corners with one another and form isolated groups. All the bonds between cations and anions together form a three-dimensional network.

F3-2, an ordering of polymorph F3, as relaxed in r²SCAN+rVV10 with no U, in fractional coordinates:
P1; a 10.161, b 10.337, c 10.381, α 67.5, β 61.1, γ 78.2
Ba 0.344 0.616 0.484
Ba 0.977 0.877 0.379
Ba 0.983 0.617 0.131
Ba 0.636 0.886 0.064
Ba 0.641 0.616 0.777
Ba 0.309 0.886 0.699
Ba 0.317 0.128 0.947
Ba 0.992 0.391 0.871
Ba 0.977 0.144 0.601
Ba 0.624 0.332 0.587
Ba 0.626 0.098 0.345
Ba 0.346 0.331 0.208
Zr 0.311 0.739 0.098
Zr 0.978 0.002 0.004
Ti 0.994 0.519 0.495
Ti 0.988 0.237 0.232
Si 0.615 0.965 0.728
Si 0.701 0.737 0.383
Si 0.290 0.981 0.311
Ge 0.258 0.253 0.608
Ge 0.689 0.268 0.917
Ge 0.286 0.520 0.869
Pb 0.961 0.776 0.745
Pb 0.656 0.493 0.175
O 0.978 0.607 0.621
O 0.312 0.871 0.216
O 0.151 0.622 0.803
O 0.157 0.883 0.035
O 0.121 0.633 0.302
O 0.492 0.854 0.896
O 0.660 0.642 0.312
O 0.974 0.879 0.898
O 0.919 0.405 0.422
O 0.731 0.869 0.628
O 0.788 0.639 0.970
O 0.211 0.887 0.495
O 0.308 0.613 0.976
O 0.508 0.071 0.654
O 0.451 0.608 0.174
O 0.554 0.814 0.482
O 0.803 0.642 0.472
O 0.818 0.862 0.229
O 0.997 0.129 0.114
O 0.456 0.536 0.704
O 0.171 0.105 0.271
O 0.141 0.381 0.528
O 0.118 0.140 0.791
O 0.525 0.356 0.380
O 0.695 0.048 0.775
O 0.053 0.354 0.312
O 0.784 0.117 0.989
O 0.873 0.386 0.166
O 0.854 0.145 0.415
O 0.194 0.365 0.009
O 0.316 0.146 0.495
O 0.658 0.370 0.037
O 0.312 0.343 0.685
O 0.516 0.270 0.924
O 0.452 0.045 0.238
O 0.819 0.362 0.725
Ba has 8 to 12 O at 2.56–3.28 Å (uncounted ones from 3.10); Zr has 6 O at 1.98–2.21 Å; Ti has 5 O at 1.74–2.18 Å, not counting any longer bonds; Si has 4 O at 1.60–1.69 Å; Ge has 4 O at 1.72–1.83 Å; Pb has 5 O at 2.01–2.66 Å (uncounted ones from 2.47); O–O contacts of 1.45 Å.
By those neighbours, the Ba polyhedra share corners, edges and faces with one another and form a three-dimensional network; the Zr polyhedra share corners with one another and form isolated groups; no two Ti share an anion; no two Si share an anion; no two Ge share an anion; the Pb polyhedra share corners with one another and form isolated groups. All the bonds between cations and anions together form a three-dimensional network.

A calculation below may use another cell or other axes, or relax the structure again.

## Charges and bonding of Ba12Zr2Ti2Si3Ge3Pb2O36 in polymorph F3

Values are for ordering F3-1 (P1) alone. It stands for 89% of this polymorph's weight at 300 K, which includes any orderings that have no DFT of their own.

Bader's analysis divides space at the surfaces across which the electron density has no gradient, so that each nucleus has a basin. The basins were found in the density of all electrons, rebuilt from the projector-augmented waves, with the weights of Yu and Trinkle in critic2. The smooth valence density was then added up in them, since a grid can't resolve the cusps at the nuclei.

The cell has 60 atoms, and these vectors in Å, which fix the axes x, y and z and all fractional coordinates: a₁ = (10.1529, 0.0025, 0.0061); a₂ = (2.1391, 10.1341, -0.0062); a₃ = (5.0070, 3.0110, 8.5641). The density is that of r²SCAN+rVV10 in VASP at 600 eV, on a 2×2×2 mesh of k-points, and is tabulated on a grid of 150×150×150 points.

```
       N       E                     dE             d eps       ncg     rms          rms(c)
DAV:   1    -0.967534680204E+03   -0.96753E+03   -0.16316E+01  8152   0.186E+01    0.519E+00
DAV:   2    -0.967358545531E+03    0.17613E+00   -0.15028E+00  9040   0.922E+00    0.376E+00
DAV:   3    -0.967312433715E+03    0.46112E-01   -0.23599E-01  8816   0.339E+00    0.233E+00
DAV:   4    -0.967307969356E+03    0.44644E-02   -0.13776E-01  8280   0.144E+00    0.625E-01
DAV:   5    -0.967304900619E+03    0.30687E-02   -0.41646E-02  8984   0.100E+00    0.255E-01
DAV:   6    -0.967305045687E+03   -0.14507E-03   -0.38953E-03  8440   0.285E-01    0.148E-01
DAV:   7    -0.967305059886E+03   -0.14199E-04   -0.58147E-04  8560   0.126E-01    0.893E-02
DAV:   8    -0.967305095616E+03   -0.35729E-04   -0.10150E-04  5544   0.603E-02    0.377E-02
DAV:   9    -0.967305092584E+03    0.30318E-05   -0.33241E-05  3968   0.558E-02
   1 F= -.96730509E+03 E0= -.96730509E+03  d E =-.154435E-30
```

This is critic2's table, with the atoms in order of atomic number. Volumes are in bohr³, each of 0.14818 Å³. The last column has the valence electrons in each basin, and the columns cp, ncp and mult, which label the sites, aren't used. Nor are Pop and Lap, the sums of the whole density and its Laplacian, which the cusps spoil.

```
* Integrated atomic properties
# Integrable properties 1 to 4
# Id   cp   ncp   Name  Z   mult     Volume            Pop             Lap          electrons
  1    1    1      O    8   --   9.33626277E+01  9.20719608E+00 -7.40150018E-01  7.23065975E+00
  2    2    2      O    8   --   9.55410092E+01  9.57714429E+00 -3.40501629E+00  7.56256924E+00
  3    3    3      O    8   --   9.48317498E+01  9.42290523E+00  2.68255126E-01  7.36279968E+00
  4    4    4      O    8   --   9.48017762E+01  9.36739879E+00  4.01275058E-01  7.37774560E+00
  5    5    5      O    8   --   9.44088645E+01  9.25699067E+00 -3.11132886E+00  7.27830022E+00
  6    6    6      O    8   --   9.67962776E+01  9.56785539E+00  7.94280139E-01  7.54859710E+00
  7    7    7      O    8   --   9.78193789E+01  9.33768922E+00  3.29033683E+00  7.36563600E+00
  8    8    8      O    8   --   9.60668060E+01  9.33000938E+00 -2.13311562E+00  7.34059881E+00
  9    9    9      O    8   --   7.25345184E+01  8.70090287E+00  5.08301380E-01  6.71729987E+00
  10   10   10     O    8   --   1.00595862E+02  9.59055076E+00 -3.25172616E+00  7.57681336E+00
  11   11   11     O    8   --   9.70278371E+01  9.37349487E+00  9.06042948E-01  7.22278617E+00
  12   12   12     O    8   --   1.02579533E+02  9.76426891E+00 -8.59556392E-01  7.56954298E+00
  13   13   13     O    8   --   9.76381851E+01  9.42598362E+00 -2.00376739E-01  7.39309438E+00
  14   14   14     O    8   --   9.76266221E+01  9.57125802E+00  5.32882086E+00  7.57980357E+00
  15   15   15     O    8   --   1.00882042E+02  9.26151268E+00 -2.48933724E+00  7.29416732E+00
  16   16   16     O    8   --   1.00321869E+02  9.40567844E+00  1.15747476E-01  7.31136337E+00
  17   17   17     O    8   --   8.97359560E+01  9.41052826E+00 -1.39542985E+00  7.32652533E+00
  18   18   18     O    8   --   9.32369413E+01  9.36408791E+00 -9.96318127E+00  7.39316094E+00
  19   19   19     O    8   --   9.36665391E+01  9.33448191E+00  7.16869477E-01  7.33988139E+00
  20   20   20     O    8   --   9.95285511E+01  9.30967745E+00  2.01559035E+00  7.31877240E+00
  21   21   21     O    8   --   9.19603870E+01  9.55586716E+00 -8.87891441E-01  7.56154609E+00
  22   22   22     O    8   --   9.22693126E+01  9.28767502E+00 -3.12415164E+00  7.31150725E+00
  23   23   23     O    8   --   8.99529200E+01  9.36683982E+00 -2.22426418E+00  7.38093391E+00
  24   24   24     O    8   --   9.62308375E+01  9.15777689E+00 -5.01648629E+01  7.17836865E+00
  25   25   25     O    8   --   1.02707037E+02  9.54887123E+00 -8.27749333E-01  7.57099127E+00
  26   26   26     O    8   --   7.21948525E+01  8.85678944E+00  6.65644464E-01  6.73269051E+00
  27   27   27     O    8   --   9.94767158E+01  9.55472807E+00  1.85406207E-02  7.55188133E+00
  28   28   28     O    8   --   9.05445180E+01  9.37587717E+00 -2.80278050E-01  7.24218367E+00
  29   29   29     O    8   --   9.47295020E+01  9.15076395E+00 -1.31896709E-01  7.17221156E+00
  30   30   30     O    8   --   9.30288208E+01  9.33730843E+00  2.40999927E+00  7.34448971E+00
  31   31   31     O    8   --   9.03385825E+01  9.28302082E+00 -3.83443872E+00  7.29510332E+00
  32   32   32     O    8   --   9.86735827E+01  9.55472559E+00 -3.67659145E+00  7.55409179E+00
  33   33   33     O    8   --   9.10742929E+01  9.29755633E+00  8.94879977E+00  7.30422249E+00
  34   34   34     O    8   --   1.09164212E+02  9.57104125E+00  1.13507235E+01  7.58213493E+00
  35   35   35     O    8   --   1.00517633E+02  9.57585041E+00 -1.23367786E+00  7.56967134E+00
  36   36   36     O    8   --   9.78905187E+01  9.57792652E+00  9.82698106E+01  7.57985824E+00
  37   37   37     Si   14  --   2.01319948E+01  1.07514593E+01  1.12281336E+00  8.18705762E-01
  38   38   38     Si   14  --   2.03546714E+01  1.09907100E+01  2.41488449E+00  8.19397860E-01
  39   39   39     Si   14  --   2.03974465E+01  1.07423826E+01 -2.86211002E+00  8.18854115E-01
  40   40   40     Ti   22  --   4.92186272E+01  1.92364994E+01  1.73864179E+00  9.72583075E+00
  41   41   41     Ti   22  --   4.91184637E+01  1.93295001E+01 -9.64474846E-01  9.76124720E+00
  42   42   42     Ge   32  --   5.26040333E+01  2.86381048E+01 -1.20114698E+00  1.16404464E+01
  43   43   43     Ge   32  --   5.15544375E+01  2.83616445E+01  1.10990849E+00  1.16398194E+01
  44   44   44     Ge   32  --   5.34807018E+01  2.84335387E+01 -4.10959664E-01  1.16599525E+01
  45   45   45     Zr   40  --   6.87637289E+01  3.62117894E+01  3.08189181E+00  9.34135715E+00
  46   46   46     Zr   40  --   6.80981158E+01  3.60888581E+01  2.59981994E-01  9.36025199E+00
  47   47   47     Ba   56  --   1.60061806E+02  5.29156421E+01  5.23086025E+00  8.38298815E+00
  48   48   48     Ba   56  --   1.49077285E+02  5.25399616E+01  2.05583328E+00  8.42898247E+00
  49   49   49     Ba   56  --   1.48312407E+02  5.22700598E+01  5.62918065E-01  8.41495088E+00
  50   50   50     Ba   56  --   1.55835871E+02  5.26198833E+01  8.43166792E+00  8.40645029E+00
  51   51   51     Ba   56  --   1.54550535E+02  5.24275665E+01 -9.30823952E-01  8.40813642E+00
  52   52   52     Ba   56  --   1.56097868E+02  5.28292140E+01  1.92370280E-01  8.39661326E+00
  53   53   53     Ba   56  --   1.50287569E+02  5.29373161E+01  2.00072782E+00  8.40852801E+00
  54   54   54     Ba   56  --   1.48019078E+02  5.29894272E+01 -1.85116327E+00  8.42333473E+00
  55   55   55     Ba   56  --   1.53257112E+02  5.29973318E+01  1.14510075E+00  8.40611776E+00
  56   56   56     Ba   56  --   1.56316381E+02  9.53159447E+01 -7.22427546E+01  8.37554597E+00
  57   57   57     Ba   56  --   1.57238023E+02  5.31558553E+01  2.17567486E+00  8.38351486E+00
  58   58   58     Ba   56  --   1.56017784E+02  5.29684466E+01  2.73917557E+00  8.38232695E+00
  59   59   59     Pb   82  --   1.33152111E+02  7.68056319E+01  2.58331478E+00  1.46300342E+01
  60   60   60     Pb   82  --   9.37821866E+01  7.40407631E+01  1.54365051E+00  1.39246110E+01
------------------------------------------------------------------------------------------------
  Sum                            5.94548491E+03  1.39322976E+03 -2.23818741E-11  4.70000002E+02
```

critic2 took 15.3 s, reading the grids included, with 16 threads (AMD EPYC).

The basins hold 470.000 of the cell's 470 valence electrons, and fill 881.03 of its 881.03 Å³. An atom's charge is the valence count that the calculation gives it, less the electrons N in its basin. Its radius is that of a sphere of the basin's volume.

| Site | Atoms | Fractional position | Valence | N | Charge (e) | Volume (Å³) | Radius (Å) |
| --- | --- | --- | --- | --- | --- | --- | --- |
| Ba1 | 1 | 0.340 0.621 0.484 | 10 | 8.383 | +1.617 | 23.72 | 1.78 |
| Ba2 | 1 | 0.974 0.877 0.383 | 10 | 8.429 | +1.571 | 22.09 | 1.74 |
| Ba3 | 1 | 0.983 0.616 0.132 | 10 | 8.415 | +1.585 | 21.98 | 1.74 |
| Ba4 | 1 | 0.634 0.897 0.062 | 10 | 8.406 | +1.594 | 23.09 | 1.77 |
| Ba5 | 1 | 0.643 0.611 0.788 | 10 | 8.408 | +1.592 | 22.90 | 1.76 |
| Ba6 | 1 | 0.304 0.888 0.706 | 10 | 8.397 | +1.603 | 23.13 | 1.77 |
| Ba7 | 1 | 0.318 0.132 0.948 | 10 | 8.409 | +1.591 | 22.27 | 1.75 |
| Ba8 | 1 | 0.995 0.393 0.870 | 10 | 8.423 | +1.577 | 21.93 | 1.74 |
| Ba9 | 1 | 0.981 0.146 0.602 | 10 | 8.406 | +1.594 | 22.71 | 1.76 |
| Ba10 | 1 | 0.626 0.333 0.587 | 10 | 8.376 | +1.624 | 23.16 | 1.77 |
| Ba11 | 1 | 0.622 0.095 0.352 | 10 | 8.383 | +1.617 | 23.30 | 1.77 |
| Ba12 | 1 | 0.350 0.327 0.206 | 10 | 8.382 | +1.618 | 23.12 | 1.77 |
| Zr1 | 1 | 0.311 0.740 0.099 | 12 | 9.341 | +2.659 | 10.19 | 1.34 |
| Zr2 | 1 | 0.979 0.006 0.004 | 12 | 9.360 | +2.640 | 10.09 | 1.34 |
| Ti1 | 1 | 0.996 0.519 0.496 | 12 | 9.726 | +2.274 | 7.29 | 1.20 |
| Ti2 | 1 | 0.987 0.237 0.235 | 12 | 9.761 | +2.239 | 7.28 | 1.20 |
| Si1 | 1 | 0.613 0.961 0.724 | 4 | 0.819 | +3.181 | 2.98 | 0.89 |
| Si2 | 1 | 0.286 0.982 0.314 | 4 | 0.819 | +3.181 | 3.02 | 0.90 |
| Si3 | 1 | 0.699 0.269 0.915 | 4 | 0.819 | +3.181 | 3.02 | 0.90 |
| Ge1 | 1 | 0.690 0.734 0.390 | 14 | 11.640 | +2.360 | 7.80 | 1.23 |
| Ge2 | 1 | 0.262 0.256 0.607 | 14 | 11.640 | +2.360 | 7.64 | 1.22 |
| Ge3 | 1 | 0.289 0.523 0.868 | 14 | 11.660 | +2.340 | 7.93 | 1.24 |
| Pb1 | 1 | 0.956 0.781 0.749 | 16 | 14.630 | +1.370 | 19.73 | 1.68 |
| Pb2 | 1 | 0.656 0.490 0.175 | 16 | 13.925 | +2.075 | 13.90 | 1.49 |
| O1 | 1 | 0.983 0.609 0.619 | 6 | 7.231 | -1.231 | 13.83 | 1.49 |
| O2 | 1 | 0.312 0.868 0.221 | 6 | 7.563 | -1.563 | 14.16 | 1.50 |
| O3 | 1 | 0.155 0.626 0.801 | 6 | 7.363 | -1.363 | 14.05 | 1.50 |
| O4 | 1 | 0.157 0.887 0.038 | 6 | 7.378 | -1.378 | 14.05 | 1.50 |
| O5 | 1 | 0.119 0.635 0.303 | 6 | 7.278 | -1.278 | 13.99 | 1.49 |
| O6 | 1 | 0.492 0.854 0.896 | 6 | 7.549 | -1.549 | 14.34 | 1.51 |
| O7 | 1 | 0.662 0.630 0.304 | 6 | 7.366 | -1.366 | 14.50 | 1.51 |
| O8 | 1 | 0.978 0.880 0.898 | 6 | 7.341 | -1.341 | 14.24 | 1.50 |
| O9 | 1 | 0.921 0.405 0.424 | 6 | 6.717 | -0.717 | 10.75 | 1.37 |
| O10 | 1 | 0.700 0.871 0.607 | 6 | 7.577 | -1.577 | 14.91 | 1.53 |
| O11 | 1 | 0.787 0.633 0.966 | 6 | 7.223 | -1.223 | 14.38 | 1.51 |
| O12 | 1 | 0.200 0.893 0.499 | 6 | 7.569 | -1.569 | 15.20 | 1.54 |
| O13 | 1 | 0.306 0.618 0.975 | 6 | 7.393 | -1.393 | 14.47 | 1.51 |
| O14 | 1 | 0.505 0.083 0.666 | 6 | 7.580 | -1.580 | 14.47 | 1.51 |
| O15 | 1 | 0.450 0.603 0.172 | 6 | 7.294 | -1.294 | 14.95 | 1.53 |
| O16 | 1 | 0.520 0.814 0.474 | 6 | 7.311 | -1.311 | 14.87 | 1.53 |
| O17 | 1 | 0.801 0.634 0.485 | 6 | 7.327 | -1.327 | 13.30 | 1.47 |
| O18 | 1 | 0.818 0.870 0.227 | 6 | 7.393 | -1.393 | 13.82 | 1.49 |
| O19 | 1 | 0.996 0.132 0.114 | 6 | 7.340 | -1.340 | 13.88 | 1.49 |
| O20 | 1 | 0.463 0.533 0.709 | 6 | 7.319 | -1.319 | 14.75 | 1.52 |
| O21 | 1 | 0.168 0.105 0.270 | 6 | 7.561 | -1.561 | 13.63 | 1.48 |
| O22 | 1 | 0.143 0.382 0.528 | 6 | 7.311 | -1.311 | 13.67 | 1.48 |
| O23 | 1 | 0.123 0.142 0.792 | 6 | 7.381 | -1.381 | 13.33 | 1.47 |
| O24 | 1 | 0.526 0.350 0.378 | 6 | 7.178 | -1.178 | 14.26 | 1.50 |
| O25 | 1 | 0.724 0.016 0.763 | 6 | 7.571 | -1.571 | 15.22 | 1.54 |
| O26 | 1 | 0.054 0.353 0.313 | 6 | 6.733 | -0.733 | 10.70 | 1.37 |
| O27 | 1 | 0.790 0.127 0.977 | 6 | 7.552 | -1.552 | 14.74 | 1.52 |
| O28 | 1 | 0.874 0.387 0.166 | 6 | 7.242 | -1.242 | 13.42 | 1.47 |
| O29 | 1 | 0.851 0.145 0.417 | 6 | 7.172 | -1.172 | 14.04 | 1.50 |
| O30 | 1 | 0.201 0.368 0.009 | 6 | 7.345 | -1.345 | 13.79 | 1.49 |
| O31 | 1 | 0.317 0.146 0.497 | 6 | 7.295 | -1.295 | 13.39 | 1.47 |
| O32 | 1 | 0.657 0.360 0.032 | 6 | 7.554 | -1.554 | 14.62 | 1.52 |
| O33 | 1 | 0.314 0.348 0.683 | 6 | 7.304 | -1.304 | 13.50 | 1.48 |
| O34 | 1 | 0.547 0.244 0.916 | 6 | 7.582 | -1.582 | 16.18 | 1.57 |
| O35 | 1 | 0.446 0.049 0.241 | 6 | 7.570 | -1.570 | 14.90 | 1.53 |
| O36 | 1 | 0.818 0.360 0.738 | 6 | 7.580 | -1.580 | 14.51 | 1.51 |

For an error bar the charges were found again in r²SCAN with lighter settings: 500 eV, a 2×2×2 mesh, a grid of 120×128×128 points and no rVV10.

```
* Integrated atomic properties
# Integrable properties 1 to 4
# Id   cp   ncp   Name  Z   mult     Volume            Pop             Lap          electrons
  1    1    1      O    8   --   9.33963971E+01  9.32951321E+00 -3.05596172E+00  7.22933341E+00
  2    2    2      O    8   --   9.55701283E+01  9.53793141E+00  6.44445814E+00  7.56267564E+00
  3    3    3      O    8   --   9.47797369E+01  9.34095681E+00  1.04966708E-01  7.36193516E+00
  4    4    4      O    8   --   9.47417764E+01  9.35386034E+00  4.07612824E-01  7.37824565E+00
  5    5    5      O    8   --   9.43267096E+01  9.25353001E+00 -1.36379406E+01  7.27649610E+00
  6    6    6      O    8   --   9.67645664E+01  9.61778345E+00  1.21524221E+01  7.54798910E+00
  7    7    7      O    8   --   9.78218901E+01  9.30798012E+00  1.87144768E+01  7.36533182E+00
  8    8    8      O    8   --   9.60987941E+01  9.30697945E+00 -2.70586686E+00  7.34178566E+00
  9    9    9      O    8   --   7.25588574E+01  8.68547602E+00 -9.87079595E-01  6.71759824E+00
  10   10   10     O    8   --   1.00545144E+02  9.56914628E+00 -1.11453566E+01  7.57504468E+00
  11   11   11     O    8   --   9.69987128E+01  9.20979226E+00  1.37175035E+01  7.22322108E+00
  12   12   12     O    8   --   1.02563661E+02  9.62463764E+00  7.63271233E+00  7.56810267E+00
  13   13   13     O    8   --   9.76474735E+01  9.40729074E+00  4.65761739E+00  7.39350084E+00
  14   14   14     O    8   --   9.75664326E+01  9.53118718E+00  2.64301691E+00  7.57754365E+00
  15   15   15     O    8   --   1.00836468E+02  9.55139402E+00 -3.62305049E+00  7.29410734E+00
  16   16   16     O    8   --   1.00319879E+02  9.28500236E+00 -3.77711815E+00  7.31039991E+00
  17   17   17     O    8   --   8.96873378E+01  9.37079585E+00  5.27982568E+00  7.32534425E+00
  18   18   18     O    8   --   9.32045391E+01  9.37126864E+00 -6.68399210E+00  7.39291243E+00
  19   19   19     O    8   --   9.37021440E+01  9.31851093E+00  3.02620089E+00  7.33993469E+00
  20   20   20     O    8   --   9.93945444E+01  9.26460547E+00 -4.74420861E+00  7.31682647E+00
  21   21   21     O    8   --   9.18931805E+01  9.52794129E+00 -1.07753824E+00  7.55971664E+00
  22   22   22     O    8   --   9.22253754E+01  9.30539784E+00  8.17351647E-01  7.30976443E+00
  23   23   23     O    8   --   8.99607146E+01  9.41071450E+00 -9.05389822E+00  7.38094655E+00
  24   24   24     O    8   --   9.62593911E+01  9.16939222E+00 -7.97315137E+00  7.17837619E+00
  25   25   25     O    8   --   1.02583950E+02  9.57362297E+00 -3.27432545E+00  7.56856386E+00
  26   26   26     O    8   --   7.21878784E+01  8.70302276E+00 -1.90818562E+00  6.73273396E+00
  27   27   27     O    8   --   9.95055753E+01  9.67653339E+00 -1.12508012E+00  7.55132210E+00
  28   28   28     O    8   --   9.04271039E+01  9.22473622E+00 -1.51729916E+00  7.24007761E+00
  29   29   29     O    8   --   9.46229457E+01  9.12106076E+00 -8.06150325E+00  7.16823835E+00
  30   30   30     O    8   --   9.30636411E+01  9.49244100E+00  2.53935560E-01  7.34373536E+00
  31   31   31     O    8   --   9.03343199E+01  9.27164674E+00  2.05540848E+00  7.29380011E+00
  32   32   32     O    8   --   9.87058918E+01  9.80896528E+00  1.02802345E+01  7.55368929E+00
  33   33   33     O    8   --   9.09835670E+01  9.24136303E+00 -6.46837427E-01  7.30205467E+00
  34   34   34     O    8   --   1.09022475E+02  9.59796682E+00  1.00152788E+00  7.57961140E+00
  35   35   35     O    8   --   1.00375559E+02  9.52875518E+00  4.06042984E+00  7.56681837E+00
  36   36   36     O    8   --   9.78617983E+01  9.57573335E+00 -4.01279979E+00  7.57851377E+00
  37   37   37     Si   14  --   2.03436148E+01  1.05651259E+01  2.74834882E+00  8.28176823E-01
  38   38   38     Si   14  --   2.05592879E+01  1.05536261E+01  3.08987892E-02  8.28538265E-01
  39   39   39     Si   14  --   2.05729326E+01  1.07301186E+01 -6.08723193E+00  8.27537935E-01
  40   40   40     Ti   22  --   4.93895074E+01  1.85736976E+01  3.74158298E+00  9.73242684E+00
  41   41   41     Ti   22  --   4.92898922E+01  1.87433973E+01 -7.16485305E-01  9.76845178E+00
  42   42   42     Ge   32  --   5.26886291E+01  3.54153103E+01 -7.27544094E+00  1.16460542E+01
  43   43   43     Ge   32  --   5.16691819E+01  2.82316360E+01 -2.96009841E+00  1.16456928E+01
  44   44   44     Ge   32  --   5.36402225E+01  2.94102392E+01 -3.46492082E+00  1.16661137E+01
  45   45   45     Zr   40  --   6.88862248E+01  3.60526727E+01 -5.15331558E+00  9.34074381E+00
  46   46   46     Zr   40  --   6.82302935E+01  3.57134821E+01  2.40744400E-01  9.35981808E+00
  47   47   47     Ba   56  --   1.60007859E+02  5.17749413E+01  4.77700081E+00  8.38057927E+00
  48   48   48     Ba   56  --   1.49075210E+02  5.47128965E+01 -1.01078063E+01  8.42749863E+00
  49   49   49     Ba   56  --   1.48267950E+02  6.01633493E+01  1.12471564E+01  8.41306929E+00
  50   50   50     Ba   56  --   1.55748233E+02  5.78331013E+01  1.01654295E+00  8.40408077E+00
  51   51   51     Ba   56  --   1.54546251E+02  5.51821682E+01 -7.91055946E+00  8.40664425E+00
  52   52   52     Ba   56  --   1.56117956E+02  5.12950176E+01 -5.99370267E+00  8.39481162E+00
  53   53   53     Ba   56  --   1.50318044E+02  5.36296744E+01  9.06509431E+00  8.40744002E+00
  54   54   54     Ba   56  --   1.47954798E+02  5.14119440E+01  9.78087972E-01  8.42146521E+00
  55   55   55     Ba   56  --   1.53217073E+02  5.24840743E+01  7.48911985E+00  8.40403919E+00
  56   56   56     Ba   56  --   1.56228625E+02  5.30174112E+01  1.13410415E+01  8.37365261E+00
  57   57   57     Ba   56  --   1.57161363E+02  5.39294253E+01 -4.76051908E-01  8.38152295E+00
  58   58   58     Ba   56  --   1.55957245E+02  5.38394923E+01  9.13045230E-01  8.38020925E+00
  59   59   59     Pb   82  --   1.33229663E+02  7.99452768E+01  1.05370015E+01  1.46290561E+01
  60   60   60     Pb   82  --   9.38462905E+01  7.81707103E+01 -1.82185600E+01  1.39260895E+01
------------------------------------------------------------------------------------------------
  Sum                            5.94548491E+03  1.37884572E+03  2.91677793E-12  4.70000004E+02
```

critic2 took 9.5 s, reading the grids included, with 16 threads (AMD EPYC).

Then they were found with those settings in the hybrid HSE06.

```
       N       E                     dE             d eps       ncg     rms          rms(c)
DAV:   1    -0.549750281585E+03   -0.54975E+03   -0.18217E+01  7360   0.319E+01    0.668E+00
DAV:   2    -0.549840324055E+03   -0.90042E-01   -0.14717E+00  7632   0.835E+00    0.431E+00
DAV:   3    -0.549795643300E+03    0.44681E-01   -0.25269E-01  7568   0.444E+00    0.326E+00
DAV:   4    -0.549787263009E+03    0.83803E-02   -0.76729E-02  7352   0.222E+00    0.246E+00
DAV:   5    -0.549783943265E+03    0.33197E-02   -0.19613E-02  6240   0.112E+00    0.185E+00
DAV:   6    -0.549783420420E+03    0.52285E-03   -0.65392E-03  3856   0.652E-01    0.139E+00
DAV:   7    -0.549783947349E+03   -0.52693E-03   -0.56315E-03  4312   0.435E-01    0.105E+00
DAV:   8    -0.549784814590E+03   -0.86724E-03   -0.17859E-03  2968   0.320E-01    0.795E-01
DAV:   9    -0.549785140611E+03   -0.32602E-03   -0.10300E-03  2808   0.255E-01    0.599E-01
DAV:  10    -0.549785418017E+03   -0.27741E-03   -0.83972E-04  2744   0.218E-01    0.453E-01
DAV:  11    -0.549785657282E+03   -0.23926E-03   -0.70831E-04  2672   0.203E-01    0.344E-01
DAV:  12    -0.549785863283E+03   -0.20600E-03   -0.51858E-04  2544   0.184E-01    0.261E-01
DAV:  13    -0.549786025752E+03   -0.16247E-03   -0.48468E-04  2496   0.178E-01    0.200E-01
DAV:  14    -0.549786175921E+03   -0.15017E-03   -0.41519E-04  2480   0.152E-01
   1 F= -.54978618E+03 E0= -.54978618E+03  d E =-.846493E-20
```

```
* Integrated atomic properties
# Integrable properties 1 to 4
# Id   cp   ncp   Name  Z   mult     Volume            Pop             Lap          electrons
  1    1    1      O    8   --   9.40866772E+01  9.35822369E+00 -2.01964053E+00  7.25814544E+00
  2    2    2      O    8   --   9.58087093E+01  9.54544214E+00  6.27803430E+00  7.57026788E+00
  3    3    3      O    8   --   9.54508656E+01  9.35931515E+00 -2.14637594E-01  7.38024914E+00
  4    4    4      O    8   --   9.52202467E+01  9.37630395E+00  4.77888737E-01  7.40055769E+00
  5    5    5      O    8   --   9.47640672E+01  9.28073221E+00 -1.07950667E+01  7.30371477E+00
  6    6    6      O    8   --   9.69852954E+01  9.62544784E+00  1.07410666E+01  7.55576825E+00
  7    7    7      O    8   --   9.85017230E+01  9.32581518E+00  1.79827315E+01  7.38327747E+00
  8    8    8      O    8   --   9.68673109E+01  9.33195594E+00 -2.68675776E+00  7.36648708E+00
  9    9    9      O    8   --   7.27889169E+01  8.70250027E+00 -8.88783013E-01  6.73438568E+00
  10   10   10     O    8   --   1.00838878E+02  9.57627240E+00 -1.06303745E+01  7.58217174E+00
  11   11   11     O    8   --   9.78380717E+01  9.22807028E+00  1.25180990E+01  7.24125980E+00
  12   12   12     O    8   --   1.03003371E+02  9.63388530E+00  8.12880274E+00  7.57733671E+00
  13   13   13     O    8   --   9.81485673E+01  9.42485907E+00  4.55988854E+00  7.41117422E+00
  14   14   14     O    8   --   9.78296665E+01  9.53741762E+00  2.59214951E+00  7.58379632E+00
  15   15   15     O    8   --   1.01536443E+02  9.57550671E+00 -3.37279340E+00  7.31829986E+00
  16   16   16     O    8   --   1.00881526E+02  9.30352601E+00 -3.16880274E+00  7.32912899E+00
  17   17   17     O    8   --   9.01071158E+01  9.39254048E+00  4.61762807E+00  7.34707944E+00
  18   18   18     O    8   --   9.36573089E+01  9.38860033E+00 -4.74557299E+00  7.41023006E+00
  19   19   19     O    8   --   9.41898746E+01  9.34566391E+00  2.77664787E+00  7.36676397E+00
  20   20   20     O    8   --   9.99816301E+01  9.28369329E+00 -4.75991398E+00  7.33606191E+00
  21   21   21     O    8   --   9.20400513E+01  9.53643487E+00 -1.15831685E+00  7.56811659E+00
  22   22   22     O    8   --   9.26437576E+01  9.32854709E+00  8.96936454E-01  7.33284842E+00
  23   23   23     O    8   --   9.03841801E+01  9.42882207E+00 -9.36414022E+00  7.39897321E+00
  24   24   24     O    8   --   9.68759843E+01  9.18452193E+00 -8.70021172E+00  7.19333308E+00
  25   25   25     O    8   --   1.02978270E+02  9.58245024E+00 -3.03726036E+00  7.57734283E+00
  26   26   26     O    8   --   7.24069725E+01  8.72003678E+00 -1.86160879E+00  6.74948443E+00
  27   27   27     O    8   --   9.96740454E+01  9.68297184E+00 -9.30568273E-01  7.55790824E+00
  28   28   28     O    8   --   9.10888330E+01  9.25490588E+00 -2.79324296E+00  7.26988761E+00
  29   29   29     O    8   --   9.51084362E+01  9.14667091E+00 -7.79627343E+00  7.19339795E+00
  30   30   30     O    8   --   9.35324090E+01  9.51206751E+00 -3.93034865E-03  7.36344217E+00
  31   31   31     O    8   --   9.08616092E+01  9.29093390E+00  1.81308161E+00  7.31309088E+00
  32   32   32     O    8   --   9.91227473E+01  9.81630455E+00  9.33268518E+00  7.56120443E+00
  33   33   33     O    8   --   9.15266045E+01  9.26084854E+00 -3.35971068E-01  7.32153668E+00
  34   34   34     O    8   --   1.09267827E+02  9.60292289E+00  1.42091368E+00  7.58467345E+00
  35   35   35     O    8   --   1.00543419E+02  9.53365476E+00  3.87850206E+00  7.57182324E+00
  36   36   36     O    8   --   9.80290273E+01  9.58274648E+00 -3.84872317E+00  7.58540958E+00
  37   37   37     Si   14  --   2.05728814E+01  1.05819379E+01  2.75616890E+00  8.44232275E-01
  38   38   38     Si   14  --   2.07742963E+01  1.05698852E+01  4.88579775E-02  8.44038264E-01
  39   39   39     Si   14  --   2.07985871E+01  1.07466164E+01 -6.09312146E+00  8.43284999E-01
  40   40   40     Ti   22  --   4.88746504E+01  1.84996818E+01  3.41366342E+00  9.65792913E+00
  41   41   41     Ti   22  --   4.87998436E+01  1.86709623E+01 -8.42775752E-01  9.69662477E+00
  42   42   42     Ge   32  --   5.18377954E+01  3.53808038E+01 -8.52315524E+00  1.16112706E+01
  43   43   43     Ge   32  --   5.08842585E+01  2.81971465E+01 -2.85628798E+00  1.16108308E+01
  44   44   44     Ge   32  --   5.27558659E+01  2.93760363E+01 -3.79295090E+00  1.16315037E+01
  45   45   45     Zr   40  --   6.83332764E+01  3.60072976E+01 -4.92908281E+00  9.29513031E+00
  46   46   46     Zr   40  --   6.76909182E+01  3.56682551E+01  5.64033880E-01  9.31458186E+00
  47   47   47     Ba   56  --   1.59279385E+02  5.17561446E+01  4.47334589E+00  8.36238559E+00
  48   48   48     Ba   56  --   1.48370923E+02  5.46959967E+01 -1.19806234E+01  8.41081738E+00
  49   49   49     Ba   56  --   1.47506584E+02  6.01439434E+01  1.06328380E+01  8.39399173E+00
  50   50   50     Ba   56  --   1.55046914E+02  5.78141913E+01  2.65101257E+00  8.38542883E+00
  51   51   51     Ba   56  --   1.53833413E+02  5.51637370E+01 -7.64600459E+00  8.38845922E+00
  52   52   52     Ba   56  --   1.55413700E+02  5.12765402E+01 -5.49013468E+00  8.37669806E+00
  53   53   53     Ba   56  --   1.49606046E+02  5.36114654E+01  8.57911124E+00  8.38946738E+00
  54   54   54     Ba   56  --   1.47212469E+02  5.13933075E+01  3.58810878E-01  8.40311195E+00
  55   55   55     Ba   56  --   1.52537313E+02  5.24648260E+01  7.68103009E+00  8.38508981E+00
  56   56   56     Ba   56  --   1.55563502E+02  5.29991373E+01  1.12990025E+01  8.35579251E+00
  57   57   57     Ba   56  --   1.56487894E+02  5.39112843E+01 -3.28523757E-01  8.36380684E+00
  58   58   58     Ba   56  --   1.55265158E+02  5.38205330E+01  2.05662302E+00  8.36171881E+00
  59   59   59     Pb   82  --   1.31426030E+02  7.99064126E+01  8.88618901E+00  1.45904909E+01
  60   60   60     Pb   82  --   9.20427629E+01  7.81288893E+01 -1.58204923E+01  1.38846894E+01
------------------------------------------------------------------------------------------------
  Sum                            5.94548491E+03  1.37884564E+03  1.53637103E-11  4.70000004E+02
```

The error bar is the root of the sum of the squares of the two changes in each element's mean. It covers the settings and the choice between these two functionals, and not the choice of how to divide space. The runs have the same k-points, so it doesn't cover those either.

| Element | First run (e) | Lighter settings (e) | HSE06 (e) | ± |
| --- | --- | --- | --- | --- |
| Ba | +1.599 | +1.600 | +1.619 | 0.018 |
| Zr | +2.649 | +2.650 | +2.695 | 0.045 |
| Ti | +2.256 | +2.250 | +2.323 | 0.074 |
| Si | +3.181 | +3.172 | +3.156 | 0.018 |
| Ge | +2.353 | +2.347 | +2.382 | 0.035 |
| Pb | +1.723 | +1.722 | +1.762 | 0.040 |
| O | -1.362 | -1.361 | -1.378 | 0.016 |

Hirshfeld's rule divides space otherwise. It shares the density at each point among the atoms in proportion to their free, neutral densities, and usually gives smaller charges. Here it was applied to the smooth valence density of the first run.

```
* Integrated atomic properties
# Integrable properties 1 to 4
# Id   cp   ncp   Name  Z   mult     Volume            Pop             Lap          electrons
  1    1    1      O    8   --   5.68439309E+01  8.32650958E+00 -2.49177165E+00  6.35019943E+00
  2    2    2      O    8   --   5.29506486E+01  8.31331726E+00 -3.17074408E+00  6.29275619E+00
  3    3    3      O    8   --   5.61486720E+01  8.39627742E+00 -2.68904733E+00  6.34897562E+00
  4    4    4      O    8   --   5.50798814E+01  8.34927375E+00 -2.89263867E+00  6.36018019E+00
  5    5    5      O    8   --   5.51863413E+01  8.31313348E+00 -2.67154228E+00  6.33552542E+00
  6    6    6      O    8   --   5.32810076E+01  8.31675143E+00 -3.15642038E+00  6.29152026E+00
  7    7    7      O    8   --   5.64739660E+01  8.30574260E+00 -2.66747524E+00  6.34652832E+00
  8    8    8      O    8   --   5.64104213E+01  8.35878746E+00 -2.74194758E+00  6.36767581E+00
  9    9    9      O    8   --   5.22505134E+01  8.14127414E+00 -1.90984327E+00  6.15866217E+00
  10   10   10     O    8   --   5.63358953E+01  8.36479397E+00 -2.92397772E+00  6.34160749E+00
  11   11   11     O    8   --   5.79694386E+01  8.48242443E+00 -2.52086080E+00  6.32592968E+00
  12   12   12     O    8   --   5.68297580E+01  8.52300711E+00 -2.99458128E+00  6.31949961E+00
  13   13   13     O    8   --   5.52047775E+01  8.35163991E+00 -2.84648750E+00  6.33109821E+00
  14   14   14     O    8   --   5.57314909E+01  8.33040369E+00 -2.98501324E+00  6.33076106E+00
  15   15   15     O    8   --   5.78844158E+01  8.31850393E+00 -2.65529380E+00  6.34876373E+00
  16   16   16     O    8   --   5.92620901E+01  8.43573261E+00 -2.47829863E+00  6.35861465E+00
  17   17   17     O    8   --   5.37236403E+01  8.38956183E+00 -2.67140309E+00  6.32124019E+00
  18   18   18     O    8   --   5.40658639E+01  8.28960515E+00 -2.86389486E+00  6.33110869E+00
  19   19   19     O    8   --   5.45975101E+01  8.34211122E+00 -2.77741409E+00  6.34872537E+00
  20   20   20     O    8   --   5.87826157E+01  8.33760187E+00 -2.48566316E+00  6.36355028E+00
  21   21   21     O    8   --   5.22921849E+01  8.29329795E+00 -3.09654098E+00  6.29215555E+00
  22   22   22     O    8   --   5.40301047E+01  8.27277303E+00 -2.67098391E+00  6.30969273E+00
  23   23   23     O    8   --   5.29504236E+01  8.30405199E+00 -2.87107869E+00  6.32972141E+00
  24   24   24     O    8   --   5.90297866E+01  8.31475395E+00 -2.41419465E+00  6.33131218E+00
  25   25   25     O    8   --   5.70152880E+01  8.32591099E+00 -2.91190565E+00  6.33860133E+00
  26   26   26     O    8   --   5.16534177E+01  8.28699598E+00 -1.96333972E+00  6.16379901E+00
  27   27   27     O    8   --   5.38799666E+01  8.29478200E+00 -3.13086819E+00  6.28455155E+00
  28   28   28     O    8   --   5.46689966E+01  8.48326503E+00 -2.55342435E+00  6.34803766E+00
  29   29   29     O    8   --   5.85491784E+01  8.31316402E+00 -2.38871207E+00  6.33539063E+00
  30   30   30     O    8   --   5.52969250E+01  8.30827739E+00 -2.67173110E+00  6.33133382E+00
  31   31   31     O    8   --   5.63526066E+01  8.32411463E+00 -2.50827839E+00  6.35257221E+00
  32   32   32     O    8   --   5.47027811E+01  8.31997690E+00 -3.02901400E+00  6.31071148E+00
  33   33   33     O    8   --   5.65541220E+01  8.32921192E+00 -2.52580977E+00  6.35243588E+00
  34   34   34     O    8   --   5.91557950E+01  8.32776004E+00 -2.90270293E+00  6.32926975E+00
  35   35   35     O    8   --   5.68329447E+01  8.35047697E+00 -2.89706617E+00  6.33442927E+00
  36   36   36     O    8   --   5.49176033E+01  8.31328465E+00 -3.05393557E+00  6.30803180E+00
  37   37   37     Si   14  --   9.78465418E+01  1.35511619E+01  5.09554575E+00  3.67011342E+00
  38   38   38     Si   14  --   9.71195612E+01  1.37763178E+01  5.13321983E+00  3.65674957E+00
  39   39   39     Si   14  --   9.94848317E+01  1.35254172E+01  5.11174036E+00  3.65273643E+00
  40   40   40     Ti   22  --   1.14613902E+02  2.09659966E+01  4.40325382E+00  1.14464056E+01
  41   41   41     Ti   22  --   1.12905129E+02  2.10565080E+01  4.31939939E+00  1.14774982E+01
  42   42   42     Ge   32  --   1.09392166E+02  3.04349305E+01  3.24762086E+00  1.33594652E+01
  43   43   43     Ge   32  --   1.05195811E+02  3.01507738E+01  3.35670439E+00  1.33518990E+01
  44   44   44     Ge   32  --   1.09761359E+02  3.02237047E+01  3.18835016E+00  1.33723914E+01
  45   45   45     Zr   40  --   1.50142076E+02  3.81974705E+01  5.36660312E+00  1.13232066E+01
  46   46   46     Zr   40  --   1.45633552E+02  3.80816770E+01  5.34168013E+00  1.13495096E+01
  47   47   47     Ba   56  --   2.16717587E+02  5.40964508E+01  3.98394773E+00  9.56538195E+00
  48   48   48     Ba   56  --   1.98795443E+02  5.36967817E+01  3.95158547E+00  9.58384748E+00
  49   49   49     Ba   56  --   1.98863546E+02  5.34725584E+01  4.23470121E+00  9.62320577E+00
  50   50   50     Ba   56  --   2.10739692E+02  5.37950484E+01  3.95992171E+00  9.57439291E+00
  51   51   51     Ba   56  --   2.10047983E+02  5.36203738E+01  4.04416654E+00  9.59685089E+00
  52   52   52     Ba   56  --   2.09308939E+02  5.40007356E+01  3.95397060E+00  9.56831067E+00
  53   53   53     Ba   56  --   2.00896483E+02  5.41094011E+01  3.95779627E+00  9.57952706E+00
  54   54   54     Ba   56  --   1.97858662E+02  5.41825731E+01  4.14109570E+00  9.61723357E+00
  55   55   55     Ba   56  --   2.04353412E+02  5.41663661E+01  4.02571663E+00  9.57300973E+00
  56   56   56     Ba   56  --   2.13881796E+02  9.65186544E+01  4.21839065E+00  9.57595490E+00
  57   57   57     Ba   56  --   2.12516511E+02  5.43359798E+01  3.98455317E+00  9.56136633E+00
  58   58   58     Ba   56  --   2.11880078E+02  5.41587528E+01  4.09007856E+00  9.56999106E+00
  59   59   59     Pb   82  --   1.66223282E+02  7.75531063E+01  1.87172738E+00  1.54001951E+01
  60   60   60     Pb   82  --   1.48411559E+02  7.54104733E+01  3.20213536E+00  1.53257905E+01
------------------------------------------------------------------------------------------------
  Sum                            5.94548491E+03  1.39322976E+03 -2.21622320E-09  4.70000002E+02
```

critic2 took 37.2 s, reading the grids included, with 16 threads (AMD EPYC).

| Element | Valence | Mean N | Hirshfeld charge (e) | Bader charge (e) |
| --- | --- | --- | --- | --- |
| Ba | 10 | 9.582 | +0.418 | +1.599 |
| Zr | 12 | 11.336 | +0.664 | +2.649 |
| Ti | 12 | 11.462 | +0.538 | +2.256 |
| Si | 4 | 3.660 | +0.340 | +3.181 |
| Ge | 14 | 13.361 | +0.639 | +2.353 |
| Pb | 16 | 15.363 | +0.637 | +1.723 |
| O | 6 | 6.323 | -0.323 | -1.362 |

The nominal charges are oxidation states that were assumed with the composition, and not calculated, so they need not be this structure's. Against them the mean Bader charges are Ba +1.60 for +2 (80%), Zr +2.65 for +4 (66%), Ti +2.26 for +4 (56%), Si +3.18 for +4 (80%), Ge +2.35 for +4 (59%), Pb +1.72 for +4 (43%) and O -1.36 for -2 (68%).

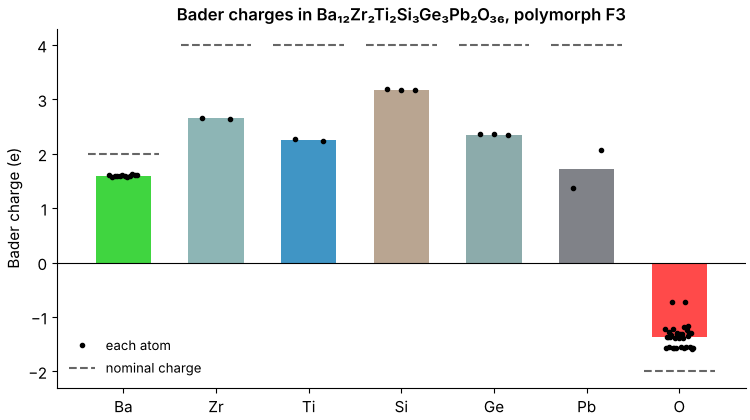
The Bader charge of each atom (dots) and each element's mean (bars), with the assumed nominal charges (dashed).

Neighbours are pairs with no third atom in the sphere that they span, and within 1.2 times either atom's nearest distance, with each distance scaled by the two covalent radii. A contact with under a fifth of the density of the densest one between the same elements is left out, as is one whose line dips twice. Along each pair's straight line the density of all electrons was interpolated, and its least value found. That lies close to the bond critical point of an unbent bond. It is low where closed shells touch, and higher where electrons are shared. Its place divides the distance into two radii.

| Pair | Distance (Å) | In the cell | Least density (e/Å³) | First radius (Å) | Second radius (Å) |
| --- | --- | --- | --- | --- | --- |
| Si2–O35 | 1.602 | 1 | 1.152 | 0.67 | 0.93 |
| Si3–O34 | 1.606 | 1 | 1.145 | 0.67 | 0.93 |
| Si1–O10 | 1.616 | 1 | 1.113 | 0.68 | 0.94 |
| Si1–O25 | 1.620 | 1 | 1.101 | 0.68 | 0.94 |
| Si1–O14 | 1.628 | 1 | 1.082 | 0.67 | 0.96 |
| Si2–O12 | 1.629 | 1 | 1.074 | 0.67 | 0.96 |
| Si3–O36 | 1.648 | 1 | 1.018 | 0.68 | 0.97 |
| Si2–O21 | 1.653 | 1 | 0.992 | 0.68 | 0.98 |
| Si3–O27 | 1.653 | 1 | 0.992 | 0.68 | 0.98 |
| Si3–O32 | 1.663 | 1 | 0.963 | 0.68 | 0.98 |
| Si2–O2 | 1.689 | 1 | 0.902 | 0.69 | 1.00 |
| Si1–O6 | 1.692 | 1 | 0.891 | 0.69 | 1.00 |
| Ge1–O16 | 1.717 | 1 | 1.183 | 0.82 | 0.89 |
| Ge3–O20 | 1.726 | 1 | 1.158 | 0.83 | 0.90 |
| Ge2–O31 | 1.731 | 1 | 1.160 | 0.83 | 0.90 |
| Ge2–O33 | 1.734 | 1 | 1.152 | 0.83 | 0.90 |
| Ge3–O30 | 1.752 | 1 | 1.084 | 0.84 | 0.91 |
| Ge1–O17 | 1.760 | 1 | 1.056 | 0.84 | 0.92 |
| Ge1–O7 | 1.782 | 1 | 0.998 | 0.86 | 0.93 |
| Ge3–O3 | 1.791 | 1 | 0.982 | 0.86 | 0.93 |
| Ge2–O22 | 1.823 | 1 | 0.900 | 0.86 | 0.97 |
| Ge1–O18 | 1.826 | 1 | 0.905 | 0.88 | 0.95 |
| Ge3–O13 | 1.829 | 1 | 0.896 | 0.88 | 0.95 |
| Ge2–O23 | 1.843 | 1 | 0.866 | 0.87 | 0.98 |
| Ti2–O29 | 1.737 | 1 | 1.311 | 0.89 | 0.85 |
| Ti1–O1 | 1.788 | 1 | 1.129 | 0.91 | 0.88 |
| Ti1–O5 | 1.841 | 1 | 0.963 | 0.94 | 0.90 |
| Ti2–O28 | 1.857 | 1 | 0.910 | 0.95 | 0.91 |
| Ti1–O22 | 1.894 | 1 | 0.796 | 0.95 | 0.95 |
| Ti2–O19 | 1.907 | 1 | 0.809 | 0.95 | 0.95 |
| Ti1–O9 | 2.040 | 1 | 0.598 | 1.02 | 1.02 |
| Ti2–O26 | 2.046 | 1 | 0.580 | 1.02 | 1.02 |
| Ti1–O17 | 2.125 | 1 | 0.432 | 1.04 | 1.08 |
| Ti2–O21 | 2.142 | 1 | 0.417 | 1.05 | 1.09 |
| Zr1–O15 | 1.992 | 1 | 0.823 | 1.06 | 0.94 |
| Zr2–O8 | 2.003 | 1 | 0.813 | 1.04 | 0.96 |
| Zr2–O4 | 2.072 | 1 | 0.692 | 1.08 | 0.99 |
| Zr2–O23 | 2.078 | 1 | 0.646 | 1.08 | 1.00 |
| Zr1–O4 | 2.092 | 1 | 0.657 | 1.09 | 1.00 |
| Zr1–O6 | 2.109 | 1 | 0.601 | 1.10 | 1.01 |
| Zr2–O19 | 2.119 | 1 | 0.608 | 1.10 | 1.02 |
| Zr1–O5 | 2.134 | 1 | 0.579 | 1.11 | 1.02 |
| Zr2–O27 | 2.134 | 1 | 0.567 | 1.11 | 1.02 |
| Zr1–O13 | 2.141 | 1 | 0.548 | 1.11 | 1.03 |
| Zr1–O2 | 2.164 | 1 | 0.524 | 1.13 | 1.04 |
| Zr2–O18 | 2.194 | 1 | 0.483 | 1.14 | 1.05 |
| Pb2–O24 | 2.015 | 1 | 0.890 | 1.09 | 0.93 |
| Pb2–O11 | 2.057 | 1 | 0.802 | 1.11 | 0.95 |
| Pb2–O15 | 2.179 | 1 | 0.603 | 1.15 | 1.02 |
| Pb2–O28 | 2.228 | 1 | 0.538 | 1.18 | 1.05 |
| Pb1–O11 | 2.244 | 1 | 0.491 | 1.21 | 1.03 |
| Pb1–O8 | 2.265 | 1 | 0.495 | 1.20 | 1.06 |
| Pb2–O7 | 2.342 | 1 | 0.392 | 1.24 | 1.10 |
| Pb2–O32 | 2.345 | 1 | 0.395 | 1.24 | 1.10 |
| Pb1–O3 | 2.442 | 1 | 0.317 | 1.29 | 1.15 |
| Ba4–O25 | 2.602 | 1 | 0.271 | 1.41 | 1.20 |
| Ba6–O16 | 2.604 | 1 | 0.252 | 1.43 | 1.17 |
| Ba5–O10 | 2.607 | 1 | 0.268 | 1.41 | 1.20 |
| Ba2–O10 | 2.617 | 1 | 0.255 | 1.41 | 1.20 |
| Ba9–O25 | 2.633 | 1 | 0.245 | 1.42 | 1.21 |
| Ba7–O34 | 2.642 | 1 | 0.234 | 1.43 | 1.22 |
| Ba12–O26 | 2.642 | 1 | 0.222 | 1.45 | 1.19 |
| Ba3–O28 | 2.656 | 1 | 0.240 | 1.43 | 1.22 |
| Ba7–O30 | 2.656 | 1 | 0.238 | 1.43 | 1.22 |
| Ba8–O28 | 2.674 | 1 | 0.234 | 1.44 | 1.23 |
| Ba4–O35 | 2.675 | 1 | 0.232 | 1.44 | 1.23 |
| Ba5–O17 | 2.678 | 1 | 0.227 | 1.45 | 1.23 |
| Ba10–O20 | 2.682 | 1 | 0.219 | 1.45 | 1.23 |
| Ba5–O20 | 2.687 | 1 | 0.227 | 1.45 | 1.24 |
| Ba11–O24 | 2.693 | 1 | 0.225 | 1.45 | 1.24 |
| Ba6–O31 | 2.697 | 1 | 0.223 | 1.46 | 1.24 |
| Ba10–O9 | 2.721 | 1 | 0.194 | 1.50 | 1.22 |
| Ba8–O1 | 2.737 | 1 | 0.201 | 1.48 | 1.26 |
| Ba11–O35 | 2.742 | 1 | 0.192 | 1.48 | 1.26 |
| Ba10–O24 | 2.750 | 1 | 0.198 | 1.49 | 1.26 |
| Ba11–O31 | 2.751 | 1 | 0.194 | 1.49 | 1.27 |
| Ba4–O27 | 2.754 | 1 | 0.193 | 1.49 | 1.27 |
| Ba9–O9 | 2.760 | 1 | 0.184 | 1.49 | 1.27 |
| Ba1–O33 | 2.768 | 1 | 0.191 | 1.49 | 1.27 |
| Ba10–O14 | 2.768 | 1 | 0.190 | 1.49 | 1.27 |
| Ba12–O32 | 2.768 | 1 | 0.193 | 1.49 | 1.27 |
| Ba12–O31 | 2.773 | 1 | 0.189 | 1.50 | 1.28 |
| Ba9–O26 | 2.774 | 1 | 0.179 | 1.50 | 1.28 |
| Ba2–O18 | 2.777 | 1 | 0.190 | 1.50 | 1.28 |
| Ba6–O12 | 2.785 | 1 | 0.179 | 1.50 | 1.28 |
| Ba12–O35 | 2.787 | 1 | 0.184 | 1.50 | 1.28 |
| Ba7–O14 | 2.789 | 1 | 0.188 | 1.51 | 1.28 |
| Ba3–O5 | 2.801 | 1 | 0.177 | 1.51 | 1.29 |
| Ba9–O29 | 2.808 | 1 | 0.172 | 1.52 | 1.29 |
| Ba7–O33 | 2.809 | 1 | 0.177 | 1.52 | 1.29 |
| Ba10–O33 | 2.819 | 1 | 0.168 | 1.52 | 1.30 |
| Ba3–O9 | 2.825 | 1 | 0.159 | 1.53 | 1.30 |
| Ba11–O14 | 2.833 | 1 | 0.166 | 1.53 | 1.30 |
| Ba2–O5 | 2.834 | 1 | 0.168 | 1.53 | 1.30 |
| Ba3–O26 | 2.841 | 1 | 0.153 | 1.53 | 1.31 |
| Ba8–O3 | 2.844 | 1 | 0.166 | 1.54 | 1.31 |
| Ba7–O21 | 2.846 | 1 | 0.166 | 1.54 | 1.31 |
| Ba3–O7 | 2.864 | 1 | 0.164 | 1.55 | 1.32 |
| Ba7–O19 | 2.866 | 1 | 0.158 | 1.55 | 1.32 |
| Ba8–O36 | 2.871 | 1 | 0.161 | 1.55 | 1.32 |
| Ba2–O29 | 2.873 | 1 | 0.154 | 1.55 | 1.32 |
| Ba3–O13 | 2.873 | 1 | 0.159 | 1.55 | 1.32 |
| Ba4–O2 | 2.876 | 1 | 0.152 | 1.55 | 1.32 |
| Ba9–O36 | 2.876 | 1 | 0.153 | 1.55 | 1.32 |
| Ba9–O22 | 2.877 | 1 | 0.154 | 1.55 | 1.32 |
| Ba11–O16 | 2.877 | 1 | 0.155 | 1.55 | 1.32 |
| Ba1–O7 | 2.879 | 1 | 0.153 | 1.55 | 1.32 |
| Ba3–O8 | 2.884 | 1 | 0.152 | 1.56 | 1.33 |
| Ba5–O32 | 2.887 | 1 | 0.156 | 1.56 | 1.33 |
| Ba8–O23 | 2.887 | 1 | 0.152 | 1.56 | 1.33 |
| Ba10–O34 | 2.890 | 1 | 0.151 | 1.56 | 1.33 |
| Ba7–O4 | 2.897 | 1 | 0.149 | 1.56 | 1.33 |
| Ba1–O3 | 2.900 | 1 | 0.148 | 1.57 | 1.33 |
| Ba5–O36 | 2.900 | 1 | 0.151 | 1.57 | 1.33 |
| Ba2–O21 | 2.901 | 1 | 0.153 | 1.57 | 1.33 |
| Ba1–O12 | 2.904 | 1 | 0.146 | 1.57 | 1.34 |
| Ba11–O29 | 2.904 | 1 | 0.140 | 1.57 | 1.34 |
| Ba8–O33 | 2.907 | 1 | 0.151 | 1.57 | 1.34 |
| Ba4–O6 | 2.910 | 1 | 0.141 | 1.57 | 1.34 |
| Ba8–O19 | 2.911 | 1 | 0.145 | 1.57 | 1.34 |
| Ba2–O17 | 2.916 | 1 | 0.144 | 1.57 | 1.34 |
| Ba1–O16 | 2.919 | 1 | 0.141 | 1.58 | 1.34 |
| Ba12–O21 | 2.924 | 1 | 0.137 | 1.58 | 1.35 |
| Ba9–O23 | 2.928 | 1 | 0.141 | 1.58 | 1.35 |
| Ba1–O20 | 2.929 | 1 | 0.139 | 1.58 | 1.35 |
| Ba6–O14 | 2.938 | 1 | 0.140 | 1.59 | 1.35 |
| Ba2–O1 | 2.942 | 1 | 0.137 | 1.59 | 1.35 |
| Ba1–O15 | 2.943 | 1 | 0.134 | 1.59 | 1.35 |
| Ba5–O11 | 2.945 | 1 | 0.137 | 1.59 | 1.35 |
| Ba12–O30 | 2.955 | 1 | 0.131 | 1.60 | 1.36 |
| Ba2–O19 | 2.962 | 1 | 0.133 | 1.60 | 1.36 |
| Ba5–O6 | 2.970 | 1 | 0.125 | 1.60 | 1.37 |
| Ba3–O3 | 2.980 | 1 | 0.131 | 1.61 | 1.37 |
| Ba6–O3 | 2.980 | 1 | 0.129 | 1.61 | 1.37 |
| Ba8–O30 | 2.980 | 1 | 0.127 | 1.61 | 1.37 |
| Ba11–O18 | 2.987 | 1 | 0.124 | 1.61 | 1.37 |
| Ba4–O18 | 3.007 | 1 | 0.121 | 1.62 | 1.38 |
| Ba2–O2 | 3.009 | 1 | 0.123 | 1.62 | 1.38 |
| Ba5–O13 | 3.012 | 1 | 0.117 | 1.63 | 1.39 |
| Ba4–O7 | 3.013 | 1 | 0.122 | 1.63 | 1.39 |
| Ba1–O2 | 3.021 | 1 | 0.115 | 1.63 | 1.39 |
| Ba5–O1 | 3.023 | 1 | 0.112 | 1.63 | 1.39 |
| Ba8–O32 | 3.028 | 1 | 0.119 | 1.64 | 1.39 |
| Ba9–O31 | 3.040 | 1 | 0.118 | 1.61 | 1.43 |
| Ba12–O34 | 3.045 | 1 | 0.110 | 1.61 | 1.43 |
| Ba3–O18 | 3.047 | 1 | 0.114 | 1.65 | 1.40 |
| Ba8–O11 | 3.055 | 1 | 0.112 | 1.65 | 1.41 |
| Ba4–O8 | 3.058 | 1 | 0.112 | 1.65 | 1.41 |
| Ba4–O11 | 3.112 | 1 | 0.099 | 1.68 | 1.43 |
| Ba10–O36 | 3.123 | 1 | 0.095 | 1.69 | 1.44 |
| Ba3–O11 | 3.143 | 1 | 0.094 | 1.67 | 1.48 |
| Ba12–O24 | 3.163 | 1 | 0.091 | 1.68 | 1.49 |
| Ba2–Si2 | 3.220 | 1 | 0.102 | 1.71 | 1.51 |
| Ba8–Si3 | 3.272 | 1 | 0.099 | 1.70 | 1.57 |
| Ba5–Si3 | 3.308 | 1 | 0.100 | 1.72 | 1.59 |
| Ba3–Ge3 | 3.260 | 1 | 0.097 | 1.70 | 1.56 |
| Ba3–Ge1 | 3.284 | 1 | 0.094 | 1.71 | 1.58 |
| Ba9–Ge2 | 3.310 | 1 | 0.092 | 1.72 | 1.59 |
| Ba8–Ge2 | 3.323 | 1 | 0.093 | 1.73 | 1.60 |
| Ba4–Ge1 | 3.446 | 1 | 0.076 | 1.79 | 1.65 |
| Ba2–Pb1 | 3.460 | 1 | 0.093 | 1.70 | 1.76 |
| Ba9–Pb1 | 3.506 | 1 | 0.080 | 1.75 | 1.75 |
| Ba6–Pb1 | 3.693 | 1 | 0.055 | 1.85 | 1.85 |
| Ba4–Pb1 | 3.711 | 1 | 0.053 | 1.86 | 1.86 |
| Ba8–Pb1 | 3.715 | 1 | 0.056 | 1.86 | 1.86 |
| Ba10–Ba7 | 3.679 | 1 | 0.049 | 1.84 | 1.84 |
| Ba11–Ba6 | 3.721 | 1 | 0.046 | 1.86 | 1.86 |
| Ba10–Ba9 | 3.765 | 1 | 0.043 | 1.88 | 1.88 |
| Ba11–Ba12 | 3.773 | 1 | 0.042 | 1.89 | 1.89 |
| Ba11–Ba2 | 3.890 | 1 | 0.035 | 1.95 | 1.95 |
| Ba1–Ba10 | 3.939 | 1 | 0.034 | 1.97 | 1.97 |
| Ba4–Ba7 | 3.978 | 1 | 0.029 | 1.99 | 1.99 |
| Ba7–Ba8 | 3.991 | 1 | 0.034 | 2.00 | 2.00 |
| Ba5–Ba6 | 4.203 | 1 | 0.021 | 2.10 | 2.10 |

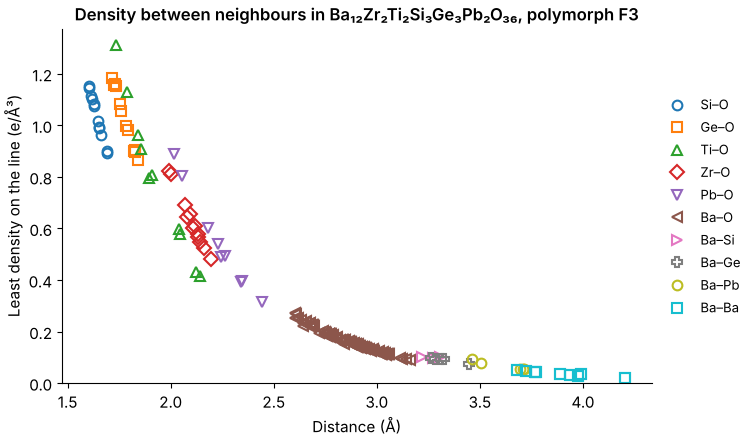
The least electron density on the straight line between each pair of neighbours, against their distance.

This is the density in e/Å³ along the densest contact of each pair of elements, against the share of the way from the first atom to the second.

| Share | Si–O, 1.60 Å | Ge–O, 1.72 Å | Ti–O, 1.74 Å | Zr–O, 1.99 Å | Pb–O, 2.02 Å | Ba–O, 2.60 Å | Ba–Si, 3.22 Å | Ba–Ge, 3.26 Å | Ba–Pb, 3.46 Å | Ba–Ba, 3.68 Å |
| --- | --- | --- | --- | --- | --- | --- | --- | --- | --- | --- |
| 0.15 | 36.6 | 65.7 | 19.3 | 43.8 | 73.2 | 29.4 | 12.3 | 11.6 | 8.75 | 6.52 |
| 0.20 | 15.3 | 32.4 | 10.3 | 11.3 | 25.8 | 8.62 | 3.34 | 3.2 | 2.62 | 2.19 |
| 0.25 | 6.13 | 13.8 | 7.84 | 5.75 | 13.8 | 3.2 | 1.67 | 1.62 | 1.38 | 1.14 |
| 0.30 | 2.65 | 5.82 | 5.33 | 3.86 | 7.24 | 1.79 | 0.949 | 0.909 | 0.734 | 0.557 |
| 0.35 | 1.47 | 2.73 | 3.37 | 2.53 | 3.72 | 1.12 | 0.508 | 0.479 | 0.368 | 0.256 |
| 0.40 | 1.17 | 1.6 | 2.16 | 1.61 | 2.02 | 0.695 | 0.268 | 0.249 | 0.186 | 0.118 |
| 0.45 | 1.2 | 1.23 | 1.54 | 1.08 | 1.25 | 0.434 | 0.152 | 0.14 | 0.11 | 0.0634 |
| 0.50 | 1.38 | 1.2 | 1.32 | 0.849 | 0.95 | 0.302 | 0.108 | 0.1 | 0.0937 | 0.0491 |
| 0.55 | 1.69 | 1.36 | 1.38 | 0.845 | 0.894 | 0.273 | 0.105 | 0.1 | 0.119 | 0.0629 |
| 0.60 | 2.13 | 1.68 | 1.69 | 1.04 | 1.02 | 0.335 | 0.126 | 0.128 | 0.188 | 0.117 |
| 0.65 | 2.75 | 2.17 | 2.24 | 1.45 | 1.33 | 0.506 | 0.166 | 0.187 | 0.337 | 0.254 |
| 0.70 | 3.58 | 2.89 | 3.08 | 2.13 | 1.87 | 0.86 | 0.22 | 0.307 | 0.661 | 0.553 |
| 0.75 | 4.66 | 3.88 | 4.25 | 3.19 | 2.73 | 1.55 | 0.288 | 0.6 | 1.49 | 1.13 |
| 0.80 | 5.93 | 5.1 | 5.73 | 4.7 | 3.96 | 2.8 | 0.512 | 1.71 | 4.08 | 2.18 |
| 0.85 | 8.26 | 6.93 | 7.76 | 6.58 | 5.51 | 4.84 | 2.25 | 7.53 | 12.3 | 6.52 |

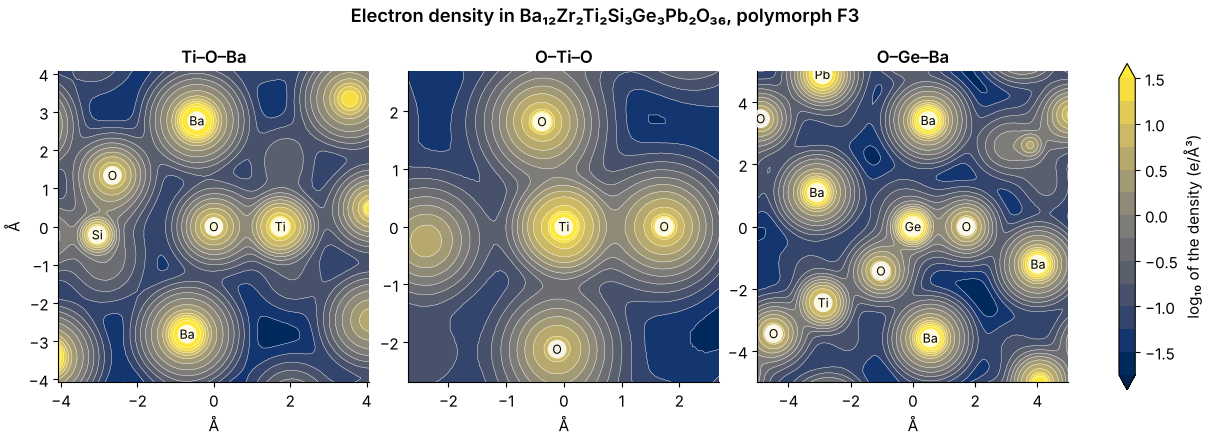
The density of all electrons in planes through Ti–O–Ba, O–Ti–O and O–Ge–Ba, with contours a quarter of a decade apart. Atoms within 0.35 Å of a plane are labelled.

The electron localisation function, ELF, is near 1 where electrons pair, 0.5 in a uniform gas, and near 0 between closed shells. It was found from the smooth valence orbitals on a grid of 64×64×64 points, so it is only qualitative near a nucleus, and means nothing inside the cores. These are its values along the same lines.

| Share | Si–O | Ge–O | Ti–O | Zr–O | Pb–O | Ba–O | Ba–Si | Ba–Ge | Ba–Pb | Ba–Ba |
| --- | --- | --- | --- | --- | --- | --- | --- | --- | --- | --- |
| 0.25 | 0.36 | 0.03 | 0.79 | 0.85 | 0.22 | 0.86 | 0.90 | 0.90 | 0.91 | 0.91 |
| 0.30 | 0.54 | 0.08 | 0.77 | 0.86 | 0.15 | 0.89 | 0.87 | 0.87 | 0.86 | 0.83 |
| 0.35 | 0.68 | 0.17 | 0.66 | 0.79 | 0.20 | 0.86 | 0.76 | 0.75 | 0.71 | 0.61 |
| 0.40 | 0.77 | 0.27 | 0.47 | 0.59 | 0.30 | 0.74 | 0.45 | 0.43 | 0.32 | 0.20 |
| 0.45 | 0.81 | 0.37 | 0.32 | 0.34 | 0.38 | 0.43 | 0.13 | 0.12 | 0.08 | 0.04 |
| 0.50 | 0.83 | 0.49 | 0.30 | 0.22 | 0.39 | 0.17 | 0.05 | 0.04 | 0.06 | 0.01 |
| 0.55 | 0.84 | 0.64 | 0.45 | 0.29 | 0.42 | 0.12 | 0.05 | 0.05 | 0.18 | 0.03 |
| 0.60 | 0.85 | 0.74 | 0.66 | 0.50 | 0.53 | 0.29 | 0.09 | 0.10 | 0.40 | 0.21 |
| 0.65 | 0.83 | 0.78 | 0.78 | 0.72 | 0.67 | 0.58 | 0.13 | 0.15 | 0.50 | 0.62 |
| 0.70 | 0.79 | 0.76 | 0.81 | 0.81 | 0.73 | 0.79 | 0.15 | 0.18 | 0.53 | 0.83 |
| 0.75 | 0.72 | 0.70 | 0.78 | 0.81 | 0.72 | 0.85 | 0.14 | 0.21 | 0.43 | 0.91 |

| Pair | Mean ELF where the density is least |
| --- | --- |
| Si–O | 0.78 |
| Ge–O | 0.40 |
| Ti–O | 0.22 |
| Zr–O | 0.19 |
| Pb–O | 0.23 |
| Ba–O | 0.07 |
| Ba–Si | 0.05 |
| Ba–Ge | 0.04 |
| Ba–Pb | 0.03 |
| Ba–Ba | 0.01 |

Only the outer shell of Si counts in this ELF, which raises it beside that element even where a bond is ionic. A high value there doesn't show covalent bonding.

Its maxima above 0.6 that lie over 0.45 Å from every nucleus mark bonding pairs, lone pairs, or the closed outer shell of an anion or a cation. One this close to a heavy atom can lie inside its core. In a void with almost no density the function is unreliable. Those over 0.5 Å beyond the nearest atom's covalent radius aren't listed. This is the highest beside each site.

| Nearest site | ELF | Fractional position | Distance (Å) | Next nearest | Its distance (Å) |
| --- | --- | --- | --- | --- | --- |
| Ba4 | 0.92 | 0.578 0.953 0.031 | 0.81 | O25 | 2.32 |
| Ba5 | 0.92 | 0.594 0.672 0.750 | 0.82 | O10 | 2.15 |
| Ba7 | 0.91 | 0.359 0.203 0.875 | 0.83 | O33 | 2.17 |
| Ba9 | 0.91 | 0.906 0.188 0.594 | 0.82 | O9 | 2.25 |
| Ba10 | 0.91 | 0.547 0.297 0.656 | 0.82 | O33 | 2.22 |
| Ba12 | 0.91 | 0.422 0.281 0.219 | 0.83 | O32 | 2.29 |
| Ba1 | 0.91 | 0.391 0.688 0.406 | 0.84 | O2 | 2.43 |
| Ba6 | 0.91 | 0.375 0.922 0.625 | 0.80 | O16 | 2.07 |
| Ba3 | 0.91 | 0.922 0.641 0.094 | 0.84 | O11 | 2.35 |
| Ba8 | 0.91 | 0.031 0.391 0.781 | 0.82 | O22 | 2.33 |
| Ba2 | 0.91 | 0.906 0.938 0.375 | 0.84 | O29 | 2.26 |
| Ba11 | 0.91 | 0.641 0.141 0.391 | 0.82 | O24 | 2.23 |
| O9 | 0.91 | 0.875 0.406 0.406 | 0.57 | O26 | 1.68 |
| O26 | 0.91 | 0.094 0.406 0.266 | 0.64 | O9 | 1.73 |
| Zr2 | 0.88 | 0.938 0.969 0.062 | 0.58 | O18 | 1.61 |
| Zr1 | 0.88 | 0.312 0.766 0.141 | 0.59 | O2 | 1.59 |
| O33 | 0.87 | 0.375 0.375 0.641 | 0.61 | Ge2 | 2.07 |
| O24 | 0.87 | 0.562 0.297 0.391 | 0.60 | Ba11 | 2.19 |
| O31 | 0.87 | 0.375 0.156 0.438 | 0.60 | Ge2 | 2.10 |
| O11 | 0.87 | 0.750 0.688 0.969 | 0.61 | Pb1 | 2.24 |
| O20 | 0.87 | 0.469 0.500 0.672 | 0.59 | Ge3 | 2.03 |
| O16 | 0.87 | 0.531 0.875 0.453 | 0.60 | Ge1 | 1.98 |
| O17 | 0.87 | 0.781 0.641 0.547 | 0.59 | Ge1 | 2.07 |
| O30 | 0.86 | 0.234 0.344 0.047 | 0.60 | Ge3 | 2.00 |
| O34 | 0.86 | 0.484 0.234 0.969 | 0.60 | Si3 | 2.04 |
| O7 | 0.86 | 0.609 0.656 0.297 | 0.57 | Ge1 | 1.97 |
| Ti1 | 0.86 | 0.953 0.484 0.547 | 0.54 | O1 | 1.86 |
| O29 | 0.86 | 0.797 0.109 0.469 | 0.61 | Ti2 | 2.33 |
| O35 | 0.86 | 0.469 0.078 0.266 | 0.60 | Si2 | 2.04 |
| O25 | 0.86 | 0.766 0.062 0.719 | 0.59 | Si1 | 2.01 |
| O3 | 0.86 | 0.188 0.656 0.734 | 0.58 | Ge3 | 2.04 |
| O14 | 0.86 | 0.516 0.141 0.625 | 0.58 | Si1 | 2.06 |
| O12 | 0.86 | 0.219 0.891 0.547 | 0.60 | Si2 | 2.03 |
| O10 | 0.86 | 0.688 0.812 0.625 | 0.58 | Si1 | 1.99 |
| Ti2 | 0.86 | 0.031 0.266 0.188 | 0.51 | O28 | 1.87 |
| O27 | 0.86 | 0.750 0.188 0.953 | 0.71 | Si3 | 0.95 |
| O6 | 0.86 | 0.547 0.891 0.828 | 0.68 | Si1 | 1.02 |
| O22 | 0.86 | 0.156 0.375 0.469 | 0.59 | Ti1 | 1.95 |
| O28 | 0.86 | 0.906 0.438 0.109 | 0.61 | Ti2 | 2.22 |
| O32 | 0.86 | 0.609 0.328 0.094 | 0.60 | Si3 | 1.91 |
| O36 | 0.86 | 0.797 0.391 0.688 | 0.61 | Si3 | 2.02 |
| O18 | 0.86 | 0.781 0.922 0.203 | 0.63 | Zr2 | 2.10 |
| O23 | 0.86 | 0.109 0.094 0.781 | 0.60 | Zr2 | 1.96 |
| O13 | 0.85 | 0.359 0.656 0.938 | 0.60 | Zr1 | 1.99 |
| O2 | 0.85 | 0.297 0.906 0.266 | 0.66 | Si2 | 1.04 |
| O21 | 0.85 | 0.188 0.141 0.203 | 0.59 | Si2 | 2.00 |
| O1 | 0.85 | 0.953 0.594 0.688 | 0.59 | Ti1 | 2.22 |
| O15 | 0.85 | 0.406 0.562 0.234 | 0.62 | Zr1 | 2.21 |
| O4 | 0.85 | 0.203 0.875 0.062 | 0.61 | Zr1 | 1.63 |
| O19 | 0.85 | 0.031 0.109 0.062 | 0.59 | Zr2 | 1.69 |
| O5 | 0.84 | 0.156 0.688 0.266 | 0.60 | Zr1 | 1.66 |
| O8 | 0.84 | 0.016 0.828 0.906 | 0.59 | Pb1 | 2.22 |

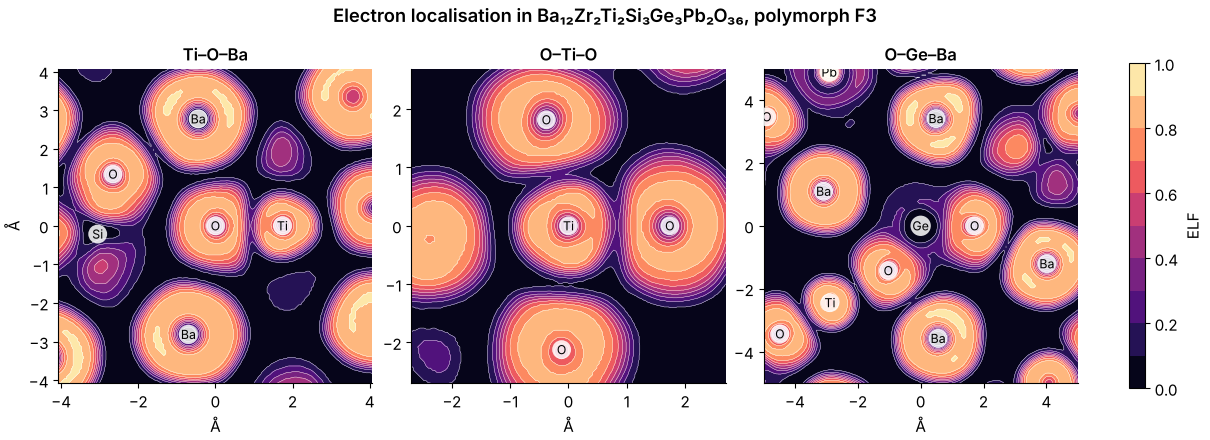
The electron localisation function of the valence electrons in planes through Ti–O–Ba, O–Ti–O and O–Ge–Ba. Atoms within 0.35 Å of a plane are labelled, and values inside their cores mean nothing. Any specks or ragged edges where the density is low are numerical noise.

VASP averages an electron's electrostatic energy in the smooth density over a small sphere round each nucleus. Between atoms of one element, a lower energy tends to bind the core electrons more tightly. It isn't a core level, which also feels exchange and correlation, and the true shape of the atom's own shells inside its sphere. So calculated core levels can split by more or less. These are VASP's values in eV, with the atoms in order of atomic number.

```
 average (electrostatic) potential at core
       1-117.9018       2-118.3217       3-118.1068       4-117.6751       5-118.2556
       6-118.2467       7-118.1773       8-117.6298       9-119.4059      10-117.2795
      11-118.0225      12-117.6320      13-118.4500      14-117.3390      15-117.7947
      16-117.5311      17-118.1790      18-118.4368      19-117.8349      20-117.5924
      21-117.9308      22-118.4718      23-118.2572      24-117.5803      25-117.3131
      26-119.3637      27-118.1508      28-117.9097      29-117.7321      30-117.8920
      31-117.6852      32-117.9540      33-117.7450      34-117.0722      35-117.1087
      36-117.5764      37 -85.5668      38 -85.8760      39 -85.8140      40-104.4734
      41-103.9250      42 -34.0074      43 -34.0225      44 -33.9264      45-108.5723
      46-108.3466      47 -86.1653      48 -85.9300      49 -85.9651      50 -85.8587
      51 -85.6769      52 -86.0019      53 -85.6648      54 -85.7881      55 -86.0413
      56 -85.6666      57 -85.7908      58 -85.8600      59 -55.2340      60 -55.3418
```

| Site | Energy at the core (eV) | Below the element's mean (eV) | Madelung potential of the Bader charges (V) | Of the nominal charges (V) |
| --- | --- | --- | --- | --- |
| Ba1 | -86.165 | +0.30 | -14.26 | -17.60 |
| Ba2 | -85.930 | +0.06 | -13.26 | -15.86 |
| Ba3 | -85.965 | +0.10 | -14.24 | -19.73 |
| Ba4 | -85.859 | -0.01 | -14.01 | -16.09 |
| Ba5 | -85.677 | -0.19 | -14.01 | -16.67 |
| Ba6 | -86.002 | +0.13 | -14.36 | -17.28 |
| Ba7 | -85.665 | -0.20 | -14.31 | -18.86 |
| Ba8 | -85.788 | -0.08 | -14.05 | -17.14 |
| Ba9 | -86.041 | +0.17 | -13.92 | -19.84 |
| Ba10 | -85.667 | -0.20 | -15.07 | -22.83 |
| Ba11 | -85.791 | -0.08 | -14.80 | -20.13 |
| Ba12 | -85.860 | -0.01 | -14.54 | -21.45 |
| Zr1 | -108.572 | +0.11 | -28.01 | -41.20 |
| Zr2 | -108.347 | -0.11 | -28.14 | -40.77 |
| Ti1 | -104.473 | +0.27 | -27.26 | -48.75 |
| Ti2 | -103.925 | -0.27 | -26.84 | -49.42 |
| Si1 | -85.567 | -0.19 | -38.07 | -47.60 |
| Si2 | -85.876 | +0.12 | -38.17 | -48.58 |
| Si3 | -85.814 | +0.06 | -38.47 | -49.22 |
| Ge1 | -34.007 | +0.02 | -28.33 | -45.37 |
| Ge2 | -34.023 | +0.04 | -28.46 | -47.13 |
| Ge3 | -33.926 | -0.06 | -28.13 | -45.03 |
| Pb1 | -55.234 | -0.05 | -14.60 | -29.73 |
| Pb2 | -55.342 | +0.05 | -23.02 | -40.25 |
| O1 | -117.902 | -0.03 | +13.20 | +25.45 |
| O2 | -118.322 | +0.39 | +20.71 | +27.20 |
| O3 | -118.107 | +0.17 | +14.36 | +26.35 |
| O4 | -117.675 | -0.26 | +15.65 | +23.48 |
| O5 | -118.256 | +0.32 | +14.76 | +21.89 |
| O6 | -118.247 | +0.31 | +20.68 | +28.09 |
| O7 | -118.177 | +0.25 | +15.37 | +24.14 |
| O8 | -117.630 | -0.30 | +13.77 | +25.89 |
| O9 | -119.406 | +1.47 | +4.59 | +5.69 |
| O10 | -117.279 | -0.65 | +19.80 | +26.26 |
| O11 | -118.022 | +0.09 | +11.86 | +25.84 |
| O12 | -117.632 | -0.30 | +19.27 | +27.27 |
| O13 | -118.450 | +0.52 | +16.71 | +25.11 |
| O14 | -117.339 | -0.59 | +19.51 | +23.38 |
| O15 | -117.795 | -0.14 | +13.94 | +22.79 |
| O16 | -117.531 | -0.40 | +14.03 | +22.47 |
| O17 | -118.179 | +0.25 | +14.92 | +22.85 |
| O18 | -118.437 | +0.50 | +16.52 | +25.62 |
| O19 | -117.835 | -0.10 | +15.20 | +23.41 |
| O20 | -117.592 | -0.34 | +14.15 | +22.04 |
| O21 | -117.931 | 0.00 | +20.07 | +24.41 |
| O22 | -118.472 | +0.54 | +15.45 | +22.64 |
| O23 | -118.257 | +0.33 | +16.42 | +25.11 |
| O24 | -117.580 | -0.35 | +11.15 | +18.32 |
| O25 | -117.313 | -0.62 | +19.71 | +26.26 |
| O26 | -119.364 | +1.43 | +4.85 | +5.81 |
| O27 | -118.151 | +0.22 | +19.99 | +26.40 |
| O28 | -117.910 | -0.02 | +13.36 | +21.04 |
| O29 | -117.732 | -0.20 | +12.95 | +19.27 |
| O30 | -117.892 | -0.04 | +14.63 | +21.62 |
| O31 | -117.685 | -0.25 | +13.90 | +20.44 |
| O32 | -117.954 | +0.02 | +19.58 | +26.00 |
| O33 | -117.745 | -0.19 | +14.04 | +21.52 |
| O34 | -117.072 | -0.86 | +18.99 | +22.67 |
| O35 | -117.109 | -0.82 | +18.91 | +22.73 |
| O36 | -117.576 | -0.36 | +19.35 | +23.06 |

The Madelung potentials are Ewald sums over point charges at the other nuclei. A higher one binds electrons more tightly, but it leaves out the atom's own charge and the shapes of its neighbours, so it need not follow small shifts. Their energy, E = ½ Σ qV, is -16.41 eV per atom with the Bader charges and -35.20 with the nominal ones.

## Thermal expansion and heat capacity of polymorph F3

The phonons here are calculated in the learned interatomic potential that was used for the structure search.

A harmonic crystal doesn't expand. A real one does because its frequencies change with strain, so that straining it can lower the phonons' free energy at the cost of some elastic energy. Two routes are taken. The first expands to first order about the static structure, which gives every direction. The second finds the least of the free energy over several volumes, which also gives the bulk modulus against temperature, but it keeps the static shape of the cell at each volume. Neither includes the change of frequency that the phonons' own amplitudes bring.

Polymorph F3 is an ensemble of orderings. The values are for ordering F3-1 (P1, 60 atoms) and ordering F3-2 (P1, 60 atoms), which stand for 89% and 9% of its weight at 300 K, each for itself and for any uncalculated orderings that are assigned to it. Its values are their averages with those weights, scaled to add up to one, at every temperature, and a spread is their weighted standard deviation. Each is a periodic ordering, so disorder within a crystal isn't included.

### Ordering F3-1

The ordering (P1, 60 atoms) was taken from DFT and relaxed again in the learned potential, since phonons need a structure at rest in the forces that are used. Its volume went from 14.684 to 14.578 Å³ per atom, a change of −0.7%, and the furthest that an atom moved within the cell was 0.066 Å. The conventional cell is then a = 10.129, b = 10.324 and c = 10.345 Å, with α = 67.4°, β = 61.2° and γ = 78.0°.

The force constants come from moving each of the 60 atoms of the primitive cell by ±0.02 Å along three axes, in a supercell of 3180 atoms whose shortest repeat is 38.6 Å. On a mesh of 6×6×6 wave vectors, which avoids Γ, the frequencies reach 30.33 THz and average 10.00 THz. The lowest is 0.29 THz, so none is imaginary.

The mesh's modes are spread as follows, per atom of the crystal. Each mode is divided among the elements by their shares of its kinetic energy.

| Frequency (THz) | All | O | Si | Ti | Ge | Zr | Ba | Pb |
| --- | --- | --- | --- | --- | --- | --- | --- | --- |
| 0.00 to 1.01 | 0.0147 | 0.0040 | 0.0003 | 0.0002 | 0.0006 | 0.0005 | 0.0070 | 0.0021 |
| 1.01 to 2.02 | 0.1653 | 0.0267 | 0.0018 | 0.0022 | 0.0048 | 0.0027 | 0.1070 | 0.0201 |
| 2.02 to 3.03 | 0.3171 | 0.0406 | 0.0031 | 0.0033 | 0.0078 | 0.0043 | 0.2278 | 0.0302 |
| 3.03 to 4.04 | 0.2972 | 0.0708 | 0.0034 | 0.0048 | 0.0113 | 0.0109 | 0.1724 | 0.0237 |
| 4.04 to 5.06 | 0.2193 | 0.1179 | 0.0056 | 0.0066 | 0.0201 | 0.0113 | 0.0480 | 0.0097 |
| 5.06 to 6.07 | 0.2191 | 0.1441 | 0.0088 | 0.0067 | 0.0239 | 0.0105 | 0.0185 | 0.0067 |
| 6.07 to 7.08 | 0.1812 | 0.1355 | 0.0066 | 0.0067 | 0.0129 | 0.0105 | 0.0070 | 0.0020 |
| 7.08 to 8.09 | 0.1892 | 0.1408 | 0.0069 | 0.0083 | 0.0085 | 0.0185 | 0.0046 | 0.0016 |
| 8.09 to 9.10 | 0.1293 | 0.0984 | 0.0041 | 0.0075 | 0.0054 | 0.0110 | 0.0021 | 0.0009 |
| 9.10 to 10.11 | 0.1293 | 0.1010 | 0.0018 | 0.0091 | 0.0075 | 0.0079 | 0.0013 | 0.0007 |
| 10.11 to 11.12 | 0.1344 | 0.1096 | 0.0015 | 0.0083 | 0.0104 | 0.0032 | 0.0011 | 0.0003 |
| 11.12 to 12.13 | 0.1344 | 0.1137 | 0.0024 | 0.0069 | 0.0075 | 0.0027 | 0.0010 | 0.0002 |
| 12.13 to 13.15 | 0.0921 | 0.0768 | 0.0020 | 0.0041 | 0.0064 | 0.0019 | 0.0008 | 0.0002 |
| 13.15 to 14.16 | 0.0106 | 0.0078 | 0.0001 | 0.0014 | 0.0009 | 0.0003 | 0.0001 | 0.0000 |
| 14.16 to 15.17 | 0.1000 | 0.0748 | 0.0189 | 0.0049 | 0.0003 | 0.0005 | 0.0004 | 0.0001 |
| 15.17 to 16.18 | 0.0824 | 0.0619 | 0.0158 | 0.0030 | 0.0002 | 0.0012 | 0.0003 | 0.0000 |
| 16.18 to 17.19 | 0.0386 | 0.0312 | 0.0035 | 0.0030 | 0.0001 | 0.0006 | 0.0001 | 0.0000 |
| 17.19 to 18.20 | 0.0174 | 0.0156 | 0.0002 | 0.0011 | 0.0002 | 0.0002 | 0.0000 | 0.0000 |
| 18.20 to 19.21 | 0.0395 | 0.0353 | 0.0003 | 0.0018 | 0.0016 | 0.0003 | 0.0000 | 0.0002 |
| 19.21 to 20.22 | 0.0613 | 0.0546 | 0.0006 | 0.0018 | 0.0030 | 0.0002 | 0.0001 | 0.0011 |
| 20.22 to 21.23 | 0.0306 | 0.0261 | 0.0013 | 0.0010 | 0.0020 | 0.0001 | 0.0000 | 0.0001 |
| 21.23 to 22.25 | 0.0301 | 0.0253 | 0.0014 | 0.0012 | 0.0018 | 0.0002 | 0.0000 | 0.0001 |
| 22.25 to 23.26 | 0.0630 | 0.0536 | 0.0047 | 0.0014 | 0.0029 | 0.0002 | 0.0001 | 0.0000 |
| 23.26 to 24.27 | 0.0372 | 0.0317 | 0.0019 | 0.0007 | 0.0028 | 0.0001 | 0.0000 | 0.0000 |
| 24.27 to 25.28 | 0.0833 | 0.0678 | 0.0062 | 0.0029 | 0.0063 | 0.0001 | 0.0001 | 0.0000 |
| 25.28 to 26.29 | 0.0654 | 0.0577 | 0.0066 | 0.0005 | 0.0005 | 0.0001 | 0.0001 | 0.0000 |
| 26.29 to 27.30 | 0.0344 | 0.0238 | 0.0098 | 0.0004 | 0.0003 | 0.0000 | 0.0000 | 0.0000 |
| 27.30 to 28.31 | 0.0168 | 0.0167 | 0.0001 | 0.0001 | 0.0000 | 0.0000 | 0.0000 | 0.0000 |
| 28.31 to 29.32 | 0.0330 | 0.0179 | 0.0150 | 0.0000 | 0.0000 | 0.0000 | 0.0000 | 0.0000 |
| 29.32 to 30.34 | 0.0336 | 0.0182 | 0.0153 | 0.0000 | 0.0000 | 0.0000 | 0.0000 | 0.0000 |

#### Heat capacity and entropy

With x = hν/kT, a mode adds k·x²eˣ/(eˣ − 1)² to the heat capacity, k[x/(eˣ − 1) − ln(1 − e⁻ˣ)] to the entropy, and hν/2 + kT ln(1 − e⁻ˣ) to the free energy. These are averaged over the mesh, and given per atom. The mean square frequency is 158.30 THz², which corresponds to a Debye temperature of (h/k)·√(5⟨ν²⟩/3) = 780 K.

| T (K) | Free energy (meV) | Energy (meV) | Entropy (k) | Cv (k) | Cv (J/(g K)) |
| --- | --- | --- | --- | --- | --- |
| 0 | 62.00 | 62.00 | 0.0000 | 0.0000 | 0.0000 |
| 30 | 61.94 | 62.20 | 0.1002 | 0.2508 | 0.0389 |
| 40 | 61.81 | 62.48 | 0.1953 | 0.4186 | 0.0649 |
| 50 | 61.60 | 62.92 | 0.3064 | 0.5818 | 0.0902 |
| 75 | 60.61 | 64.57 | 0.6129 | 0.9428 | 0.1461 |
| 100 | 58.95 | 66.93 | 0.9259 | 1.2367 | 0.1917 |
| 125 | 56.63 | 69.86 | 1.2284 | 1.4753 | 0.2287 |
| 150 | 53.67 | 73.26 | 1.5153 | 1.6712 | 0.2590 |
| 200 | 45.99 | 81.14 | 2.0397 | 1.9723 | 0.3057 |
| 250 | 36.18 | 90.13 | 2.5045 | 2.1911 | 0.3396 |
| 300 | 24.48 | 99.94 | 2.9191 | 2.3538 | 0.3648 |
| 350 | 11.08 | 110.36 | 3.2916 | 2.4765 | 0.3838 |
| 400 | −3.84 | 121.24 | 3.6287 | 2.5700 | 0.3983 |
| 450 | −20.14 | 132.48 | 3.9357 | 2.6421 | 0.4095 |
| 500 | −37.71 | 143.99 | 4.2171 | 2.6986 | 0.4183 |
| 600 | −76.26 | 167.61 | 4.7168 | 2.7791 | 0.4307 |
| 700 | −118.82 | 191.81 | 5.1494 | 2.8321 | 0.4390 |
| 800 | −164.86 | 216.38 | 5.5301 | 2.8684 | 0.4446 |
| 900 | −214.01 | 241.21 | 5.8696 | 2.8944 | 0.4486 |
| 1000 | −265.93 | 266.24 | 6.1755 | 2.9134 | 0.4516 |

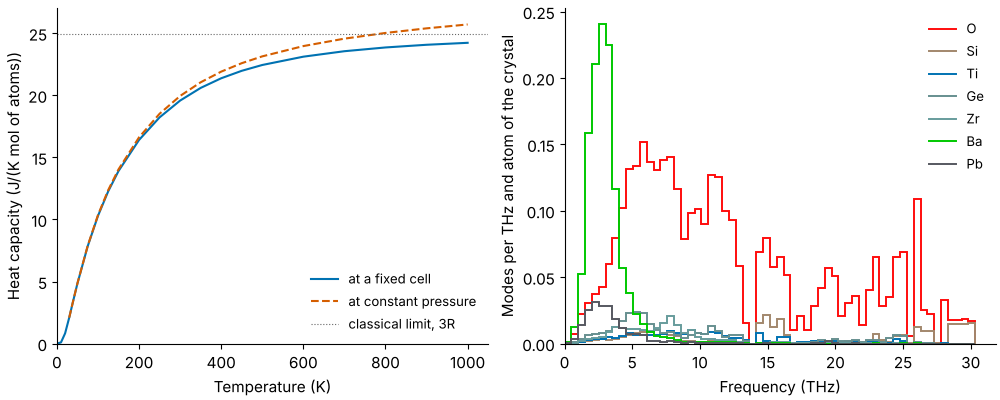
The lattice's heat capacity in ordering F3-1 (left), and the density of the phonons from which it comes, divided among the elements by their shares of each mode's kinetic energy (right).

#### Stiffness

The cell was strained by ±0.6% in each of the six Voigt directions, with shears as engineering strains, and its atoms were relaxed each time. x, y and z are the Cartesian axes in which the conventional cell's unit vectors are a = (1.000, 0.000, 0.000), b = (0.207, 0.978, 0.000), c = (0.482, 0.291, 0.826). Stresses are in GPa, and positive in tension.

| Strain | xx | yy | zz | yz | xz | xy | Energy (meV/atom) | Largest shift (Å) |
| --- | --- | --- | --- | --- | --- | --- | --- | --- |
| +xx | 0.838 | 0.306 | 0.254 | 0.023 | 0.029 | −0.014 | 0.234 | 0.042 |
| −xx | −0.906 | −0.320 | −0.265 | −0.021 | −0.027 | 0.001 | 0.246 | 0.036 |
| +yy | 0.308 | 1.020 | 0.298 | −0.008 | 0.022 | 0.015 | 0.284 | 0.064 |
| −yy | −0.321 | −1.085 | −0.311 | 0.013 | −0.022 | −0.010 | 0.294 | 0.042 |
| +zz | 0.249 | 0.296 | 0.777 | 0.050 | 0.088 | −0.024 | 0.215 | 0.042 |
| −zz | −0.270 | −0.311 | −0.838 | −0.045 | −0.089 | 0.021 | 0.228 | 0.037 |
| +yz | 0.019 | −0.015 | 0.043 | 0.284 | −0.029 | 0.032 | 0.080 | 0.019 |
| −yz | −0.026 | 0.007 | −0.053 | −0.279 | 0.034 | −0.031 | 0.079 | 0.020 |
| +xz | 0.025 | 0.022 | 0.082 | −0.033 | 0.305 | 0.013 | 0.086 | 0.011 |
| −xz | −0.030 | −0.024 | −0.094 | 0.031 | −0.304 | −0.012 | 0.085 | 0.011 |
| +xy | −0.015 | 0.006 | −0.026 | 0.029 | 0.014 | 0.306 | 0.087 | 0.040 |
| −xy | 0.002 | −0.017 | 0.019 | −0.032 | −0.013 | −0.305 | 0.086 | 0.041 |

Each column of the stiffness is the difference between two such stresses over 0.012. So C₁₁ = (0.838 − (−0.906))/0.012 = 145.3 GPa. Making the matrix symmetric and giving it the relaxed structure's symmetry changes no entry by more than 0.2 GPa.

| C (GPa) | xx | yy | zz | yz | xz | xy |
| --- | --- | --- | --- | --- | --- | --- |
| xx | 145.3 | 52.3 | 43.2 | 3.7 | 4.6 | −1.3 |
| yy | 52.3 | 175.4 | 50.7 | −1.8 | 3.8 | 2.0 |
| zz | 43.2 | 50.7 | 134.6 | 8.0 | 14.7 | −3.7 |
| yz | 3.7 | −1.8 | 8.0 | 46.9 | −5.3 | 5.2 |
| xz | 4.6 | 3.8 | 14.7 | −5.3 | 50.7 | 2.2 |
| xy | −1.3 | 2.0 | −3.7 | 5.2 | 2.2 | 51.0 |

Its least eigenvalue is 37.4 GPa, so it resists every strain. Its inverse is the compliance S, and one over the sum of S's upper left nine entries is the static bulk modulus under even pressure, 79.6 GPa.

#### Grüneisen parameters

The force constants were calculated again in each of the twelve strained cells. A mode with eigenvector e and angular frequency ω then has γᵢ = −⟨e|∂D/∂εᵢ|e⟩/(2ω²) = −∂ln ω/∂εᵢ, where D is the dynamical matrix, and its volume parameter is the mean of γ along x, y and z. The optical modes at Γ are these. Modes within 0.005 THz share their mean. No separate long-range electric term is added to the phonons, so the splitting of longitudinal from transverse optical modes is missing at Γ and rough near it.

| Mode | THz | Mostly | γ xx | γ yy | γ zz | γ volume |
| --- | --- | --- | --- | --- | --- | --- |
| 4 | 1.00 | O 47% | 19.39 | 18.65 | 18.55 | 18.87 |
| 5 | 1.48 | Ba 59% | 5.48 | 3.05 | 4.15 | 4.23 |
| 6 | 1.62 | Ba 67% | 6.43 | 3.93 | 7.58 | 5.98 |
| 7 | 1.75 | Ba 56% | 4.33 | 2.58 | 5.58 | 4.16 |
| 8 | 1.78 | Ba 72% | 4.54 | 3.50 | 5.57 | 4.53 |
| 9 | 1.87 | Ba 75% | 3.30 | 3.29 | 3.75 | 3.45 |
| 10 | 1.95 | Ba 88% | 3.33 | 2.80 | 2.68 | 2.94 |
| 11 | 2.04 | Ba 72% | 3.79 | 2.15 | 3.06 | 3.00 |
| 12 | 2.04 | Ba 67% | 2.93 | 2.88 | 3.16 | 2.99 |
| 13 | 2.11 | Ba 68% | 2.27 | 2.00 | 3.12 | 2.47 |
| 14 | 2.20 | Ba 53% | 3.21 | 4.29 | 2.75 | 3.42 |
| 15 | 2.24 | Ba 74% | 2.90 | 1.83 | 2.05 | 2.26 |
| 16 | 2.31 | Ba 58% | 2.22 | 2.44 | 2.25 | 2.30 |
| 17 | 2.36 | Ba 80% | 3.08 | 1.88 | 2.28 | 2.41 |
| 18 | 2.38 | Ba 74% | 1.00 | 2.21 | 2.13 | 1.78 |
| 19 | 2.45 | Ba 74% | 1.95 | 2.28 | 1.69 | 1.97 |
| 20 | 2.50 | Ba 71% | 2.24 | 2.29 | 2.70 | 2.41 |
| 21 | 2.54 | Ba 73% | 1.42 | 3.18 | 2.42 | 2.34 |
| 22 | 2.64 | Ba 61% | 1.19 | 3.45 | 1.74 | 2.13 |
| 23 | 2.65 | Ba 77% | 1.14 | 3.35 | 1.62 | 2.04 |
| 24 | 2.70 | Ba 84% | 1.80 | 2.51 | 1.04 | 1.78 |
| 25 | 2.76 | Ba 72% | 2.57 | 1.73 | 2.59 | 2.30 |
| 26 | 2.80 | Ba 70% | 2.06 | 1.44 | 2.77 | 2.09 |
| 27 | 2.82 | Ba 70% | 1.87 | 1.22 | 1.61 | 1.57 |
| 28 | 2.86 | Ba 79% | 1.81 | 1.79 | 1.97 | 1.85 |
| 29 | 2.87 | Ba 79% | 1.36 | 2.55 | 1.29 | 1.73 |
| 30 | 3.00 | Ba 64% | 2.18 | 1.50 | 1.95 | 1.88 |
| 31 | 3.06 | Ba 65% | 1.79 | 1.37 | 1.66 | 1.61 |
| 32 | 3.10 | Ba 58% | 2.03 | 2.99 | 1.93 | 2.32 |
| 33 | 3.15 | Ba 73% | 1.52 | 2.51 | 2.08 | 2.04 |
| 34 | 3.18 | Ba 79% | 2.15 | 1.03 | 1.68 | 1.62 |
| 35 | 3.25 | Ba 55% | 2.76 | 1.68 | 2.00 | 2.15 |
| 36 | 3.32 | Ba 82% | 1.24 | 1.85 | 1.00 | 1.36 |
| 37 | 3.39 | Ba 58% | 1.79 | 1.92 | 2.02 | 1.91 |
| 38 | 3.39 | Ba 72% | 1.73 | 2.24 | 2.13 | 2.03 |
| 39 | 3.46 | Ba 65% | 1.44 | 1.74 | 1.76 | 1.64 |
| 40 | 3.54 | Ba 53% | 2.09 | 3.30 | 1.92 | 2.44 |
| 41 | 3.56 | Ba 65% | 1.67 | 1.58 | 0.78 | 1.35 |
| 42 | 3.63 | Ba 62% | 1.44 | 1.78 | 1.06 | 1.43 |
| 43 | 3.70 | Ba 56% | 2.22 | 1.39 | 2.28 | 1.96 |
| 44 | 3.76 | Ba 53% | 1.43 | 1.48 | 1.87 | 1.60 |
| 45 | 3.81 | O 44% | 2.05 | 2.57 | 2.49 | 2.37 |
| 46 | 3.86 | Ba 50% | 1.87 | 1.56 | 1.83 | 1.76 |
| 47 | 3.91 | O 45% | 2.61 | 1.48 | 2.72 | 2.27 |
| 48 | 3.98 | O 41% | 1.58 | 1.99 | 2.15 | 1.91 |
| 49 | 4.03 | Ba 47% | 1.65 | 1.91 | 0.81 | 1.46 |
| 50 | 4.15 | Ba 45% | 1.46 | 2.25 | 1.49 | 1.73 |
| 51 | 4.23 | O 54% | 2.27 | 1.94 | 2.33 | 2.18 |
| 52 | 4.31 | O 51% | 2.10 | 2.37 | 2.32 | 2.26 |
| 53 | 4.40 | O 48% | 2.10 | 1.65 | 1.69 | 1.81 |
| 54 | 4.52 | O 42% | 1.81 | 1.27 | 0.97 | 1.35 |
| 55 | 4.55 | O 63% | 1.10 | 2.66 | 0.81 | 1.52 |
| 56 | 4.66 | O 60% | 1.57 | 2.09 | 1.61 | 1.76 |
| 57 | 4.73 | O 64% | 2.32 | 1.86 | 1.49 | 1.89 |
| 58 | 4.82 | O 55% | 2.13 | 2.08 | 2.54 | 2.25 |
| 59 | 4.87 | O 50% | 1.94 | 1.85 | 0.92 | 1.57 |
| 60 | 5.01 | O 65% | 1.49 | 1.85 | 1.44 | 1.59 |
| 61 | 5.01 | O 64% | 1.49 | 1.85 | 1.44 | 1.59 |
| 62 | 5.13 | O 67% | 2.25 | 2.23 | 1.57 | 2.02 |
| 63 | 5.21 | O 61% | 1.80 | 1.49 | 1.34 | 1.54 |
| 64 | 5.28 | O 71% | 0.99 | 1.44 | 1.14 | 1.19 |
| 65 | 5.33 | O 54% | 1.55 | 1.04 | 1.17 | 1.25 |
| 66 | 5.46 | O 57% | 1.84 | 1.24 | 1.45 | 1.51 |
| 67 | 5.50 | O 57% | 1.66 | 2.06 | 1.65 | 1.79 |
| 68 | 5.58 | O 66% | 1.77 | 2.27 | 1.59 | 1.88 |
| 69 | 5.70 | O 62% | 1.20 | 1.66 | 0.86 | 1.24 |
| 70 | 5.72 | O 80% | 0.51 | 2.15 | 0.65 | 1.10 |
| 71 | 5.78 | O 72% | 0.69 | 2.18 | 1.42 | 1.43 |
| 72 | 5.91 | O 69% | 1.62 | 1.27 | 1.35 | 1.41 |
| 73 | 5.95 | O 68% | 0.46 | 1.04 | 1.76 | 1.09 |
| 74 | 6.01 | O 69% | 1.10 | 1.53 | 1.53 | 1.39 |
| 75 | 6.09 | O 68% | 1.47 | 0.89 | 1.68 | 1.35 |
| 76 | 6.20 | O 75% | 1.11 | 1.60 | 0.90 | 1.20 |
| 77 | 6.26 | O 73% | 0.54 | 1.26 | 0.90 | 0.90 |
| 78 | 6.36 | O 76% | 0.87 | 1.17 | 0.70 | 0.91 |
| 79 | 6.49 | O 78% | 1.90 | 1.09 | 1.43 | 1.47 |
| 80 | 6.52 | O 81% | 1.58 | 1.51 | 1.55 | 1.55 |
| 81 | 6.68 | O 81% | 0.57 | 0.80 | 1.13 | 0.83 |
| 82 | 6.76 | O 73% | 1.43 | 1.13 | 1.02 | 1.19 |
| 83 | 6.84 | O 75% | 0.65 | 1.48 | 1.00 | 1.05 |
| 84 | 6.97 | O 73% | 0.82 | 1.36 | 0.99 | 1.06 |
| 85 | 7.12 | O 59% | 1.47 | 1.17 | 1.30 | 1.31 |
| 86 | 7.14 | O 81% | 1.17 | 1.32 | 0.99 | 1.16 |
| 87 | 7.16 | O 76% | 0.54 | 1.11 | 0.52 | 0.72 |
| 88 | 7.26 | O 74% | 0.69 | 1.67 | 1.09 | 1.15 |
| 89 | 7.37 | O 71% | 1.46 | 0.78 | 1.08 | 1.11 |
| 90 | 7.51 | O 81% | 1.18 | 0.96 | 1.17 | 1.10 |
| 91 | 7.53 | O 75% | 0.58 | 1.25 | 1.31 | 1.05 |
| 92 | 7.61 | O 74% | 0.92 | 0.79 | 0.89 | 0.86 |
| 93 | 7.66 | O 81% | 0.79 | 1.14 | 0.65 | 0.86 |
| 94 | 7.72 | O 78% | 1.07 | 1.02 | 1.32 | 1.14 |
| 95 | 7.84 | O 71% | 0.92 | 1.19 | 0.54 | 0.89 |
| 96 | 7.99 | O 69% | 0.73 | 1.21 | 0.69 | 0.88 |
| 97 | 8.06 | O 74% | 0.84 | 0.92 | 1.32 | 1.03 |
| 98 | 8.15 | O 72% | 0.71 | 0.54 | 1.13 | 0.79 |
| 99 | 8.30 | O 69% | 0.86 | 1.01 | 0.77 | 0.88 |
| 100 | 8.41 | O 84% | 0.99 | 0.80 | 1.08 | 0.96 |
| 101 | 8.51 | O 78% | 0.94 | 1.09 | 0.97 | 1.00 |
| 102 | 8.59 | O 82% | 1.44 | 0.86 | 1.69 | 1.33 |
| 103 | 8.71 | O 84% | 1.14 | 0.70 | 1.15 | 1.00 |
| 104 | 8.89 | O 80% | 0.73 | 0.67 | 0.76 | 0.72 |
| 105 | 9.11 | O 73% | 0.96 | 1.16 | 0.97 | 1.03 |
| 106 | 9.37 | O 74% | 0.48 | 0.90 | 0.37 | 0.58 |
| 107 | 9.45 | O 74% | 0.97 | 0.80 | 0.45 | 0.74 |
| 108 | 9.53 | O 74% | 0.98 | 0.53 | 0.98 | 0.83 |
| 109 | 9.65 | O 75% | 0.84 | 0.72 | 0.47 | 0.68 |
| 110 | 9.73 | O 82% | 0.68 | 0.60 | 0.65 | 0.64 |
| 111 | 9.84 | O 87% | 0.43 | 0.69 | 0.57 | 0.57 |
| 112 | 10.05 | O 75% | 0.53 | 0.57 | 0.20 | 0.43 |
| 113 | 10.13 | O 88% | 0.51 | 0.50 | 0.77 | 0.59 |
| 114 | 10.33 | O 81% | 0.15 | 1.00 | 0.35 | 0.50 |
| 115 | 10.50 | O 82% | 0.19 | 0.55 | 0.35 | 0.36 |
| 116 | 10.55 | O 76% | 0.63 | 0.66 | 0.66 | 0.65 |
| 117 | 10.79 | O 76% | 0.30 | 0.59 | 0.48 | 0.45 |
| 118 | 10.86 | O 93% | 0.57 | 0.37 | 0.72 | 0.56 |
| 119 | 10.96 | O 78% | 0.52 | 0.51 | 0.37 | 0.46 |
| 120 | 11.03 | O 76% | 0.47 | 0.44 | 0.41 | 0.44 |
| 121 | 11.27 | O 89% | 0.68 | 0.61 | 0.67 | 0.66 |
| 122 | 11.29 | O 80% | 0.36 | 0.47 | 0.15 | 0.33 |
| 123 | 11.31 | O 84% | 0.37 | 0.44 | 0.39 | 0.40 |
| 124 | 11.42 | O 81% | 0.43 | 0.46 | 0.42 | 0.44 |
| 125 | 11.57 | O 90% | 0.37 | 0.37 | 0.32 | 0.35 |
| 126 | 11.71 | O 84% | 0.71 | 0.44 | 0.42 | 0.53 |
| 127 | 11.82 | O 88% | 0.28 | 0.58 | 0.33 | 0.40 |
| 128 | 12.08 | O 79% | 0.30 | 0.35 | 0.22 | 0.29 |
| 129 | 12.17 | O 90% | 0.97 | 0.84 | 0.91 | 0.91 |
| 130 | 12.26 | O 89% | 0.76 | 0.38 | 0.84 | 0.66 |
| 131 | 12.46 | O 80% | 0.58 | 0.36 | 0.70 | 0.55 |
| 132 | 12.60 | O 80% | 0.68 | 0.38 | 0.46 | 0.50 |
| 133 | 12.76 | O 84% | 0.66 | 0.64 | 0.59 | 0.63 |
| 134 | 13.22 | O 76% | 0.51 | 0.51 | 0.63 | 0.55 |
| 135 | 14.30 | O 69% | 0.71 | 1.38 | 0.82 | 0.97 |
| 136 | 14.37 | O 75% | −0.01 | 0.21 | 0.21 | 0.13 |
| 137 | 14.60 | O 75% | 0.27 | 0.32 | 0.06 | 0.22 |
| 138 | 14.73 | O 76% | 0.39 | 0.24 | 0.49 | 0.37 |
| 139 | 14.83 | O 75% | 0.41 | 0.35 | 0.28 | 0.35 |
| 140 | 14.97 | O 78% | 0.38 | 0.48 | 0.53 | 0.47 |
| 141 | 15.18 | O 76% | 0.34 | 0.46 | 0.31 | 0.37 |
| 142 | 15.27 | O 90% | 0.92 | 1.21 | 1.17 | 1.10 |
| 143 | 15.63 | O 69% | 0.55 | 0.54 | 0.19 | 0.43 |
| 144 | 15.87 | O 68% | 0.35 | 0.71 | 0.11 | 0.39 |
| 145 | 16.09 | O 69% | 0.22 | 0.49 | 0.22 | 0.31 |
| 146 | 16.29 | O 76% | 0.50 | 1.04 | 0.44 | 0.66 |
| 147 | 16.37 | O 86% | 1.88 | 1.51 | 0.74 | 1.38 |
| 148 | 17.11 | O 87% | 0.68 | 0.80 | 0.44 | 0.64 |
| 149 | 18.30 | O 89% | 0.39 | 0.90 | −0.10 | 0.40 |
| 150 | 18.67 | O 88% | 0.53 | 0.95 | 0.40 | 0.63 |
| 151 | 19.05 | O 91% | 0.80 | 1.04 | 0.51 | 0.78 |
| 152 | 19.32 | O 90% | −0.58 | −0.36 | 0.78 | −0.05 |
| 153 | 19.43 | O 92% | −0.04 | 0.78 | 0.46 | 0.40 |
| 154 | 19.94 | O 86% | 0.58 | 0.69 | 0.33 | 0.53 |
| 155 | 20.17 | O 88% | 0.33 | 0.55 | 0.26 | 0.38 |
| 156 | 20.68 | O 85% | 0.58 | 0.84 | 0.29 | 0.57 |
| 157 | 21.21 | O 84% | −0.04 | 0.43 | 0.09 | 0.16 |
| 158 | 21.55 | O 85% | 0.98 | 0.82 | 0.40 | 0.73 |
| 159 | 22.41 | O 86% | 0.40 | 0.68 | 0.51 | 0.53 |
| 160 | 22.72 | O 85% | 0.39 | 0.90 | 0.43 | 0.57 |
| 161 | 22.84 | O 76% | 0.52 | 0.85 | 0.56 | 0.64 |
| 162 | 22.97 | O 87% | 0.31 | 0.84 | 0.51 | 0.55 |
| 163 | 23.64 | O 90% | 0.10 | 0.36 | 0.07 | 0.18 |
| 164 | 23.85 | O 86% | 0.42 | 0.34 | 0.38 | 0.38 |
| 165 | 24.48 | O 82% | 0.22 | 0.56 | 0.39 | 0.39 |
| 166 | 24.66 | O 76% | 0.12 | 0.32 | 0.40 | 0.28 |
| 167 | 24.74 | O 75% | 0.24 | 0.85 | 0.55 | 0.54 |
| 168 | 24.86 | O 81% | 0.14 | 0.52 | 0.38 | 0.35 |
| 169 | 24.98 | O 90% | 0.13 | 0.57 | 0.32 | 0.34 |
| 170 | 25.81 | O 91% | 0.36 | 0.51 | 0.45 | 0.44 |
| 171 | 25.87 | O 90% | 0.50 | 0.46 | 0.53 | 0.50 |
| 172 | 25.98 | O 94% | 0.30 | 0.31 | 0.22 | 0.28 |
| 173 | 26.14 | O 79% | 0.51 | 0.54 | 0.33 | 0.46 |
| 174 | 26.73 | O 71% | 0.47 | 0.62 | 0.24 | 0.44 |
| 175 | 26.85 | O 68% | 0.37 | 0.60 | 0.38 | 0.45 |
| 176 | 28.22 | O 99% | 0.69 | 0.56 | 0.84 | 0.70 |
| 177 | 28.53 | O 54% | 0.41 | 0.14 | 0.19 | 0.24 |
| 178 | 29.11 | O 54% | 0.45 | 0.74 | 0.27 | 0.49 |
| 179 | 29.37 | O 56% | 0.84 | 0.49 | 0.30 | 0.55 |
| 180 | 30.05 | O 52% | 0.54 | 0.43 | 0.36 | 0.44 |

Over the whole mesh, with the branches numbered by frequency at each wave vector:

| Branch | Range (THz) | Mean γ | Its standard deviation | Heat capacity at 300 K (k) | Mostly |
| --- | --- | --- | --- | --- | --- |
| 1 | 0.29 to 1.23 | 11.04 | 6.30 | 0.998 | Ba 46% |
| 2 | 0.35 to 1.46 | 5.99 | 2.89 | 0.997 | Ba 56% |
| 3 | 0.56 to 1.54 | 5.66 | 3.19 | 0.996 | Ba 54% |
| 4 | 1.02 to 1.62 | 4.55 | 2.53 | 0.996 | Ba 57% |
| 5 | 1.42 to 1.70 | 3.90 | 0.75 | 0.995 | Ba 59% |
| 6 | 1.57 to 1.80 | 3.60 | 0.71 | 0.994 | Ba 66% |
| 7 | 1.66 to 1.84 | 3.46 | 0.48 | 0.993 | Ba 69% |
| 8 | 1.76 to 1.89 | 3.33 | 0.58 | 0.993 | Ba 71% |
| 9 | 1.82 to 1.95 | 3.12 | 0.44 | 0.992 | Ba 75% |
| 10 | 1.88 to 2.01 | 2.88 | 0.38 | 0.992 | Ba 74% |
| 11 | 1.95 to 2.08 | 2.85 | 0.35 | 0.991 | Ba 73% |
| 12 | 1.99 to 2.13 | 2.75 | 0.35 | 0.991 | Ba 70% |
| 13 | 2.05 to 2.19 | 2.62 | 0.31 | 0.990 | Ba 69% |
| 14 | 2.13 to 2.26 | 2.54 | 0.35 | 0.990 | Ba 69% |
| 15 | 2.21 to 2.33 | 2.30 | 0.29 | 0.989 | Ba 69% |
| 16 | 2.26 to 2.36 | 2.43 | 0.26 | 0.989 | Ba 70% |
| 17 | 2.31 to 2.41 | 2.31 | 0.26 | 0.988 | Ba 71% |
| 18 | 2.36 to 2.46 | 2.31 | 0.22 | 0.988 | Ba 72% |
| 19 | 2.40 to 2.53 | 2.29 | 0.25 | 0.987 | Ba 73% |
| 20 | 2.46 to 2.57 | 2.32 | 0.31 | 0.987 | Ba 74% |
| 21 | 2.51 to 2.66 | 2.26 | 0.28 | 0.986 | Ba 74% |
| 22 | 2.54 to 2.71 | 2.15 | 0.26 | 0.985 | Ba 76% |
| 23 | 2.61 to 2.75 | 2.05 | 0.24 | 0.985 | Ba 72% |
| 24 | 2.67 to 2.79 | 2.10 | 0.21 | 0.984 | Ba 73% |
| 25 | 2.71 to 2.82 | 1.99 | 0.22 | 0.984 | Ba 73% |
| 26 | 2.76 to 2.87 | 2.02 | 0.20 | 0.983 | Ba 72% |
| 27 | 2.81 to 2.93 | 1.92 | 0.22 | 0.983 | Ba 72% |
| 28 | 2.86 to 2.97 | 1.88 | 0.19 | 0.982 | Ba 72% |
| 29 | 2.89 to 3.01 | 1.88 | 0.18 | 0.981 | Ba 71% |
| 30 | 2.96 to 3.06 | 1.86 | 0.17 | 0.981 | Ba 72% |
| 31 | 3.02 to 3.10 | 1.86 | 0.17 | 0.980 | Ba 72% |
| 32 | 3.07 to 3.16 | 1.86 | 0.16 | 0.980 | Ba 72% |
| 33 | 3.10 to 3.20 | 1.86 | 0.17 | 0.979 | Ba 69% |
| 34 | 3.16 to 3.24 | 1.75 | 0.14 | 0.978 | Ba 69% |
| 35 | 3.20 to 3.28 | 1.75 | 0.19 | 0.978 | Ba 68% |
| 36 | 3.26 to 3.37 | 1.77 | 0.18 | 0.977 | Ba 65% |
| 37 | 3.30 to 3.41 | 1.71 | 0.17 | 0.976 | Ba 63% |
| 38 | 3.35 to 3.45 | 1.69 | 0.24 | 0.976 | Ba 62% |
| 39 | 3.41 to 3.50 | 1.76 | 0.19 | 0.975 | Ba 60% |
| 40 | 3.46 to 3.57 | 1.79 | 0.18 | 0.974 | Ba 62% |
| 41 | 3.51 to 3.63 | 1.80 | 0.19 | 0.973 | Ba 58% |
| 42 | 3.56 to 3.69 | 1.82 | 0.20 | 0.973 | Ba 56% |
| 43 | 3.61 to 3.73 | 1.85 | 0.21 | 0.972 | Ba 54% |
| 44 | 3.67 to 3.81 | 1.92 | 0.21 | 0.971 | Ba 48% |
| 45 | 3.74 to 3.86 | 2.07 | 0.21 | 0.970 | Ba 44% |
| 46 | 3.83 to 3.95 | 1.93 | 0.21 | 0.968 | Ba 41% |
| 47 | 3.88 to 4.04 | 1.83 | 0.24 | 0.967 | O 39% |
| 48 | 3.98 to 4.10 | 1.87 | 0.22 | 0.966 | O 40% |
| 49 | 4.05 to 4.21 | 1.86 | 0.19 | 0.965 | O 43% |
| 50 | 4.12 to 4.27 | 1.96 | 0.19 | 0.963 | O 47% |
| 51 | 4.20 to 4.35 | 1.90 | 0.23 | 0.962 | O 50% |
| 52 | 4.26 to 4.45 | 1.82 | 0.22 | 0.960 | O 53% |
| 53 | 4.36 to 4.52 | 1.83 | 0.18 | 0.959 | O 51% |
| 54 | 4.41 to 4.58 | 1.73 | 0.22 | 0.958 | O 51% |
| 55 | 4.51 to 4.64 | 1.70 | 0.17 | 0.956 | O 54% |
| 56 | 4.60 to 4.74 | 1.74 | 0.19 | 0.955 | O 58% |
| 57 | 4.69 to 4.79 | 1.74 | 0.16 | 0.953 | O 58% |
| 58 | 4.75 to 4.86 | 1.69 | 0.15 | 0.952 | O 58% |
| 59 | 4.82 to 4.95 | 1.68 | 0.17 | 0.951 | O 60% |
| 60 | 4.89 to 5.03 | 1.63 | 0.16 | 0.949 | O 62% |
| 61 | 4.96 to 5.12 | 1.63 | 0.16 | 0.948 | O 62% |
| 62 | 5.04 to 5.18 | 1.61 | 0.15 | 0.946 | O 62% |
| 63 | 5.10 to 5.27 | 1.54 | 0.13 | 0.944 | O 62% |
| 64 | 5.18 to 5.37 | 1.52 | 0.16 | 0.943 | O 62% |
| 65 | 5.26 to 5.44 | 1.46 | 0.13 | 0.941 | O 62% |
| 66 | 5.32 to 5.51 | 1.56 | 0.12 | 0.940 | O 63% |
| 67 | 5.39 to 5.58 | 1.48 | 0.13 | 0.938 | O 65% |
| 68 | 5.49 to 5.65 | 1.44 | 0.14 | 0.936 | O 65% |
| 69 | 5.56 to 5.72 | 1.34 | 0.16 | 0.935 | O 67% |
| 70 | 5.64 to 5.81 | 1.38 | 0.18 | 0.933 | O 67% |
| 71 | 5.73 to 5.83 | 1.38 | 0.16 | 0.932 | O 68% |
| 72 | 5.78 to 5.92 | 1.31 | 0.14 | 0.930 | O 70% |
| 73 | 5.85 to 6.03 | 1.28 | 0.16 | 0.928 | O 69% |
| 74 | 5.91 to 6.09 | 1.15 | 0.15 | 0.926 | O 73% |
| 75 | 6.03 to 6.20 | 1.17 | 0.19 | 0.924 | O 72% |
| 76 | 6.13 to 6.29 | 1.07 | 0.22 | 0.922 | O 75% |
| 77 | 6.21 to 6.39 | 1.13 | 0.18 | 0.920 | O 75% |
| 78 | 6.29 to 6.45 | 1.13 | 0.18 | 0.917 | O 74% |
| 79 | 6.38 to 6.56 | 1.17 | 0.17 | 0.915 | O 75% |
| 80 | 6.45 to 6.64 | 1.22 | 0.17 | 0.913 | O 73% |
| 81 | 6.59 to 6.74 | 1.30 | 0.17 | 0.910 | O 74% |
| 82 | 6.70 to 6.83 | 1.16 | 0.14 | 0.908 | O 76% |
| 83 | 6.79 to 6.95 | 1.15 | 0.12 | 0.905 | O 76% |
| 84 | 6.87 to 7.05 | 1.17 | 0.11 | 0.903 | O 76% |
| 85 | 6.97 to 7.11 | 1.09 | 0.12 | 0.900 | O 77% |
| 86 | 7.05 to 7.22 | 1.07 | 0.12 | 0.898 | O 76% |
| 87 | 7.14 to 7.27 | 1.09 | 0.10 | 0.896 | O 76% |
| 88 | 7.21 to 7.37 | 1.06 | 0.11 | 0.894 | O 76% |
| 89 | 7.33 to 7.46 | 1.07 | 0.11 | 0.891 | O 75% |
| 90 | 7.44 to 7.60 | 1.07 | 0.11 | 0.888 | O 76% |
| 91 | 7.53 to 7.68 | 1.06 | 0.10 | 0.885 | O 76% |
| 92 | 7.60 to 7.77 | 1.05 | 0.10 | 0.883 | O 75% |
| 93 | 7.69 to 7.84 | 1.06 | 0.12 | 0.881 | O 72% |
| 94 | 7.73 to 7.92 | 1.05 | 0.12 | 0.879 | O 72% |
| 95 | 7.87 to 8.02 | 0.97 | 0.13 | 0.876 | O 73% |
| 96 | 7.95 to 8.08 | 0.97 | 0.13 | 0.873 | O 74% |
| 97 | 8.03 to 8.24 | 0.87 | 0.09 | 0.870 | O 72% |
| 98 | 8.16 to 8.34 | 0.99 | 0.08 | 0.867 | O 74% |
| 99 | 8.23 to 8.43 | 0.97 | 0.09 | 0.864 | O 74% |
| 100 | 8.33 to 8.53 | 0.93 | 0.08 | 0.860 | O 77% |
| 101 | 8.48 to 8.63 | 1.04 | 0.17 | 0.857 | O 80% |
| 102 | 8.57 to 8.85 | 0.96 | 0.18 | 0.853 | O 78% |
| 103 | 8.73 to 8.99 | 0.86 | 0.09 | 0.848 | O 78% |
| 104 | 8.90 to 9.16 | 0.83 | 0.09 | 0.843 | O 75% |
| 105 | 9.09 to 9.26 | 0.73 | 0.09 | 0.838 | O 74% |
| 106 | 9.22 to 9.42 | 0.67 | 0.08 | 0.834 | O 75% |
| 107 | 9.34 to 9.53 | 0.73 | 0.10 | 0.830 | O 76% |
| 108 | 9.47 to 9.64 | 0.71 | 0.15 | 0.826 | O 78% |
| 109 | 9.60 to 9.76 | 0.68 | 0.10 | 0.822 | O 77% |
| 110 | 9.73 to 9.87 | 0.64 | 0.07 | 0.818 | O 81% |
| 111 | 9.83 to 10.05 | 0.62 | 0.08 | 0.814 | O 83% |
| 112 | 9.95 to 10.26 | 0.62 | 0.08 | 0.808 | O 83% |
| 113 | 10.06 to 10.32 | 0.55 | 0.06 | 0.803 | O 82% |
| 114 | 10.28 to 10.53 | 0.53 | 0.03 | 0.798 | O 82% |
| 115 | 10.41 to 10.63 | 0.50 | 0.05 | 0.794 | O 80% |
| 116 | 10.57 to 10.75 | 0.47 | 0.06 | 0.789 | O 80% |
| 117 | 10.72 to 10.85 | 0.45 | 0.06 | 0.785 | O 81% |
| 118 | 10.82 to 11.01 | 0.44 | 0.08 | 0.781 | O 82% |
| 119 | 10.94 to 11.06 | 0.51 | 0.06 | 0.778 | O 83% |
| 120 | 11.02 to 11.18 | 0.51 | 0.07 | 0.774 | O 83% |
| 121 | 11.11 to 11.28 | 0.48 | 0.07 | 0.771 | O 84% |
| 122 | 11.16 to 11.40 | 0.48 | 0.08 | 0.767 | O 85% |
| 123 | 11.32 to 11.47 | 0.45 | 0.07 | 0.763 | O 84% |
| 124 | 11.43 to 11.60 | 0.42 | 0.06 | 0.759 | O 85% |
| 125 | 11.53 to 11.83 | 0.38 | 0.07 | 0.754 | O 83% |
| 126 | 11.70 to 11.93 | 0.46 | 0.08 | 0.749 | O 85% |
| 127 | 11.79 to 12.04 | 0.49 | 0.07 | 0.745 | O 85% |
| 128 | 11.91 to 12.24 | 0.59 | 0.09 | 0.739 | O 87% |
| 129 | 12.12 to 12.30 | 0.66 | 0.10 | 0.734 | O 87% |
| 130 | 12.22 to 12.47 | 0.60 | 0.05 | 0.730 | O 84% |
| 131 | 12.45 to 12.64 | 0.58 | 0.07 | 0.723 | O 84% |
| 132 | 12.60 to 12.77 | 0.54 | 0.05 | 0.717 | O 82% |
| 133 | 12.75 to 12.95 | 0.65 | 0.04 | 0.712 | O 83% |
| 134 | 13.08 to 13.24 | 0.53 | 0.02 | 0.700 | O 73% |
| 135 | 14.22 to 14.39 | 0.73 | 0.21 | 0.657 | O 70% |
| 136 | 14.34 to 14.46 | 0.36 | 0.19 | 0.655 | O 74% |
| 137 | 14.56 to 14.68 | 0.24 | 0.02 | 0.645 | O 77% |
| 138 | 14.67 to 14.83 | 0.33 | 0.06 | 0.642 | O 77% |
| 139 | 14.84 to 14.98 | 0.34 | 0.04 | 0.635 | O 76% |
| 140 | 14.95 to 15.10 | 0.42 | 0.04 | 0.631 | O 75% |
| 141 | 15.17 to 15.31 | 0.42 | 0.05 | 0.623 | O 78% |
| 142 | 15.27 to 15.65 | 0.83 | 0.24 | 0.614 | O 82% |
| 143 | 15.62 to 15.89 | 0.48 | 0.12 | 0.605 | O 71% |
| 144 | 15.82 to 16.10 | 0.55 | 0.19 | 0.598 | O 71% |
| 145 | 16.07 to 16.22 | 0.57 | 0.18 | 0.590 | O 74% |
| 146 | 16.18 to 16.35 | 0.67 | 0.16 | 0.585 | O 76% |
| 147 | 16.34 to 16.81 | 1.00 | 0.21 | 0.576 | O 84% |
| 148 | 16.82 to 17.81 | 0.80 | 0.11 | 0.546 | O 90% |
| 149 | 17.98 to 18.41 | 0.56 | 0.20 | 0.514 | O 88% |
| 150 | 18.56 to 19.01 | 0.53 | 0.12 | 0.495 | O 89% |
| 151 | 19.01 to 19.33 | 0.53 | 0.14 | 0.482 | O 91% |
| 152 | 19.30 to 19.47 | 0.19 | 0.12 | 0.475 | O 91% |
| 153 | 19.44 to 19.92 | 0.42 | 0.13 | 0.464 | O 89% |
| 154 | 19.90 to 20.12 | 0.43 | 0.11 | 0.453 | O 87% |
| 155 | 20.11 to 20.44 | 0.37 | 0.09 | 0.445 | O 87% |
| 156 | 20.67 to 21.03 | 0.56 | 0.09 | 0.427 | O 84% |
| 157 | 21.16 to 21.61 | 0.44 | 0.12 | 0.411 | O 85% |
| 158 | 21.50 to 22.26 | 0.58 | 0.08 | 0.396 | O 83% |
| 159 | 22.30 to 22.63 | 0.52 | 0.05 | 0.376 | O 86% |
| 160 | 22.61 to 22.91 | 0.54 | 0.04 | 0.367 | O 87% |
| 161 | 22.80 to 23.10 | 0.57 | 0.05 | 0.361 | O 85% |
| 162 | 22.91 to 23.49 | 0.54 | 0.06 | 0.355 | O 82% |
| 163 | 23.62 to 23.86 | 0.23 | 0.04 | 0.339 | O 88% |
| 164 | 23.86 to 24.09 | 0.39 | 0.02 | 0.332 | O 84% |
| 165 | 24.49 to 24.64 | 0.36 | 0.05 | 0.316 | O 79% |
| 166 | 24.59 to 24.71 | 0.39 | 0.09 | 0.314 | O 82% |
| 167 | 24.68 to 24.92 | 0.37 | 0.11 | 0.310 | O 80% |
| 168 | 24.86 to 25.04 | 0.44 | 0.10 | 0.306 | O 80% |
| 169 | 24.99 to 25.25 | 0.38 | 0.07 | 0.301 | O 86% |
| 170 | 25.75 to 25.87 | 0.53 | 0.02 | 0.284 | O 94% |
| 171 | 25.87 to 25.97 | 0.36 | 0.05 | 0.281 | O 92% |
| 172 | 25.94 to 26.13 | 0.35 | 0.04 | 0.279 | O 88% |
| 173 | 26.14 to 26.36 | 0.44 | 0.02 | 0.274 | O 78% |
| 174 | 26.62 to 26.75 | 0.45 | 0.02 | 0.262 | O 70% |
| 175 | 26.81 to 27.34 | 0.42 | 0.03 | 0.255 | O 68% |
| 176 | 28.22 to 28.23 | 0.69 | 0.00 | 0.228 | O 99% |
| 177 | 28.53 to 28.73 | 0.25 | 0.02 | 0.220 | O 54% |
| 178 | 29.13 to 29.35 | 0.47 | 0.02 | 0.208 | O 54% |
| 179 | 29.39 to 29.79 | 0.54 | 0.03 | 0.201 | O 56% |
| 180 | 30.06 to 30.33 | 0.44 | 0.01 | 0.190 | O 52% |

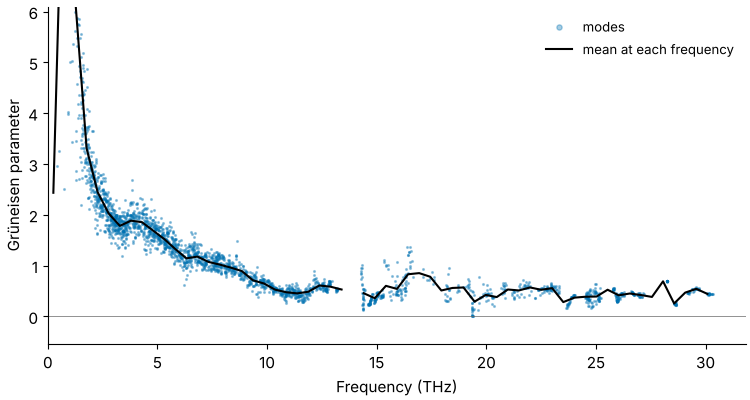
The volume Grüneisen parameters of 2,500 modes of ordering F3-1 picked at random from the mesh, of which 19 lie outside the plot. A positive one softens as the crystal swells. Modes with a negative one hold 0.0% of the heat capacity at 300 K.

#### Expansion to first order

Warming at a fixed cell builds up a thermal pressure, positive in compression, whose slope with temperature is Σ c·γᵢ/V over the modes, where c is a mode's heat capacity. Letting the cell yield turns that into α = S·Σ c·γ/V. At 300 K, Cv = 2.3538 k per atom and V = 14.578 Å³ per atom, so Cv/V = 2.2293 MPa/K.

| Direction | γ, weighted by heat capacity | Thermal pressure's slope (MPa/K) | α (10⁻⁶/K) |
| --- | --- | --- | --- |
| xx | 1.507 | 3.360 | 14.64 |
| yy | 1.536 | 3.424 | 10.30 |
| zz | 1.494 | 3.330 | 17.16 |
| yz | 0.007 | 0.015 | −4.15 |
| xz | 0.016 | 0.035 | −6.81 |
| xy | −0.041 | −0.091 | 0.16 |

The first three add up to a volume coefficient of 42.1×10⁻⁶/K, and the shears are engineering strains. The tensor's principal values are 9.5, 12.7, 19.9×10⁻⁶/K. Zero-point motion alone swells the static cell by 0.63% in volume. The heat capacity at constant pressure adds T·V·α·C·α, which is 0.0447 k per atom at 300 K.

| T (K) | γ = αBV/Cv | α along a (10⁻⁶/K) | along b | along c | α volume | Volume over the static one (%) | Cp (J/(K mol of atoms)) |
| --- | --- | --- | --- | --- | --- | --- | --- |
| 30 | 3.393 | 3.81 | 1.69 | 3.28 | 10.13 | 0.642 | 2.088 |
| 40 | 2.932 | 5.41 | 2.76 | 4.67 | 14.61 | 0.654 | 3.486 |
| 50 | 2.662 | 6.74 | 3.74 | 5.80 | 18.44 | 0.671 | 4.850 |
| 75 | 2.279 | 9.18 | 5.65 | 7.73 | 25.58 | 0.726 | 7.874 |
| 100 | 2.057 | 10.76 | 6.94 | 8.94 | 30.29 | 0.796 | 10.347 |
| 125 | 1.909 | 11.84 | 7.84 | 9.76 | 33.53 | 0.876 | 12.365 |
| 150 | 1.802 | 12.61 | 8.51 | 10.37 | 35.85 | 0.963 | 14.030 |
| 200 | 1.657 | 13.62 | 9.44 | 11.26 | 38.91 | 1.151 | 16.611 |
| 250 | 1.565 | 14.23 | 10.07 | 11.87 | 40.81 | 1.351 | 18.509 |
| 300 | 1.502 | 14.64 | 10.52 | 12.30 | 42.10 | 1.558 | 19.943 |
| 350 | 1.459 | 14.92 | 10.85 | 12.63 | 43.00 | 1.771 | 21.044 |
| 400 | 1.427 | 15.13 | 11.10 | 12.87 | 43.66 | 1.988 | 21.902 |
| 450 | 1.404 | 15.28 | 11.28 | 13.05 | 44.15 | 2.207 | 22.582 |
| 500 | 1.386 | 15.40 | 11.43 | 13.19 | 44.53 | 2.429 | 23.132 |
| 600 | 1.362 | 15.56 | 11.63 | 13.39 | 45.06 | 2.877 | 23.960 |
| 700 | 1.347 | 15.67 | 11.76 | 13.52 | 45.40 | 3.330 | 24.558 |
| 800 | 1.336 | 15.74 | 11.85 | 13.60 | 45.63 | 3.785 | 25.017 |
| 900 | 1.329 | 15.79 | 11.91 | 13.67 | 45.80 | 4.242 | 25.389 |
| 1000 | 1.324 | 15.83 | 11.96 | 13.71 | 45.92 | 4.701 | 25.702 |

Under 30 K the mesh is too coarse for the few modes that count.

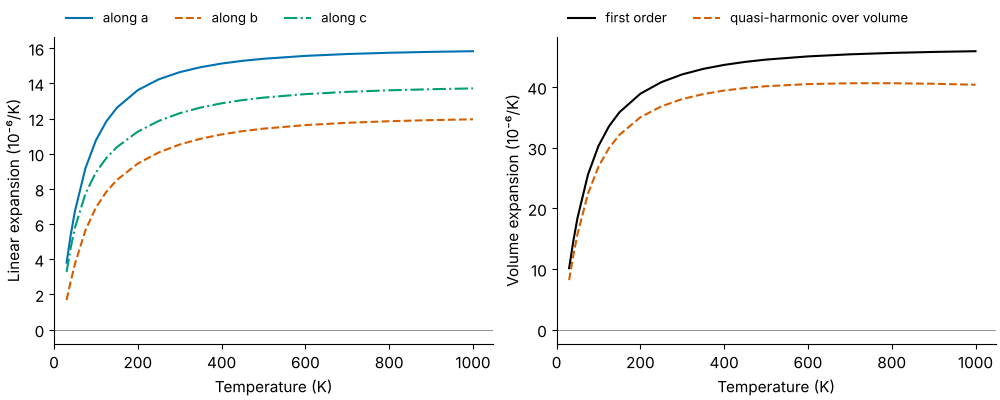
The coefficients of thermal expansion of ordering F3-1, along the conventional cell's axes to first order (left) and of its volume (right). The quasi-harmonic curve ends where its least free energy leaves the volumes in the fit, or at 1,000 K.

#### The quasi-harmonic approximation over volume

At each of these volumes the cell's shape and the atoms were relaxed in the static potential, and the phonons were calculated again. Energies are in meV per atom, the static one being measured from the static minimum.

| Change (%) | Volume (Å³/atom) | Static energy | Static pressure (GPa) | Lowest mode (THz) | Mean (THz) | Phonons' free energy at 0 K | 300 K | 600 K | 900 K | In the fit |
| --- | --- | --- | --- | --- | --- | --- | --- | --- | --- | --- |
| −3.5 | 14.067 | 4.81 | 3.111 | 0.31 | 10.264 | 63.67 | 28.37 | −69.12 | −203.49 | yes |
| −2.0 | 14.286 | 1.52 | 1.710 | 0.30 | 10.147 | 62.95 | 26.71 | −72.17 | −207.97 | yes |
| −1.0 | 14.432 | 0.37 | 0.830 | 0.30 | 10.069 | 62.47 | 25.58 | −74.23 | −211.01 | yes |
| 0.0 | 14.578 | 0.00 | 0.000 | 0.29 | 9.995 | 62.00 | 24.48 | −76.26 | −214.01 | yes |
| 1.0 | 14.723 | 0.35 | −0.764 | 0.28 | 9.926 | 61.57 | 23.41 | −78.23 | −216.90 | yes |
| 2.0 | 14.869 | 1.38 | −1.482 | 0.28 | 9.862 | 61.18 | 22.47 | −79.95 | −219.45 | yes |
| 3.5 | 15.088 | 4.09 | −2.476 | 0.27 | 9.768 | 60.60 | 21.05 | −82.58 | −223.31 | yes |
| 5.0 | 15.306 | 8.09 | −3.375 | 0.26 | 9.680 | 60.05 | 19.80 | −84.86 | −226.67 | yes |
| 7.0 | 15.598 | 15.25 | −4.468 | 0.25 | 9.569 | 59.36 | 18.14 | −87.91 | −231.16 | yes |
| 9.5 | 15.962 | 26.76 | −5.601 | 0.23 | 9.437 | 58.54 | 15.91 | −92.05 | −237.28 | yes |

The static energy is fitted by a third-order Birch–Murnaghan curve, which gives the calculated pressures within 0.02 GPa, and the phonons' free energy by a parabola, which misses it at 300 K by at most 0.144 meV per atom. Their sum F is least at the equilibrium volume. There B = V·∂²F/∂V², α = (∂s/∂V)/B with s the entropy, and Cp = Cv + T·V·B·α².

| T (K) | Volume (Å³/atom) | B (GPa) | α volume (10⁻⁶/K) | The same to first order | Cp (J/(K mol of atoms)) |
| --- | --- | --- | --- | --- | --- |
| 0 | 14.6676 | 78.5 | 0.0 | 0.0 | 0.000 |
| 50 | 14.6724 | 78.4 | 15.8 | 18.4 | 4.914 |
| 75 | 14.6795 | 78.2 | 22.4 | 25.6 | 7.938 |
| 100 | 14.6885 | 78.1 | 26.9 | 30.3 | 10.404 |
| 125 | 14.6989 | 77.9 | 29.9 | 33.5 | 12.413 |
| 150 | 14.7103 | 77.7 | 32.1 | 35.8 | 14.069 |
| 200 | 14.7349 | 77.4 | 35.0 | 38.9 | 16.631 |
| 250 | 14.7614 | 77.0 | 36.8 | 40.8 | 18.511 |
| 300 | 14.7894 | 76.7 | 38.0 | 42.1 | 19.926 |
| 350 | 14.8178 | 76.3 | 38.8 | 43.0 | 21.007 |
| 400 | 14.8467 | 76.0 | 39.4 | 43.7 | 21.844 |
| 450 | 14.8761 | 75.6 | 39.8 | 44.2 | 22.503 |
| 500 | 14.9059 | 75.3 | 40.1 | 44.5 | 23.030 |
| 600 | 14.9661 | 74.7 | 40.5 | 45.1 | 23.811 |
| 700 | 15.0272 | 74.1 | 40.6 | 45.4 | 24.360 |
| 800 | 15.0883 | 73.5 | 40.6 | 45.6 | 24.766 |
| 900 | 15.1499 | 73.0 | 40.5 | 45.8 | 25.081 |
| 1000 | 15.2111 | 72.5 | 40.4 | 45.9 | 25.335 |

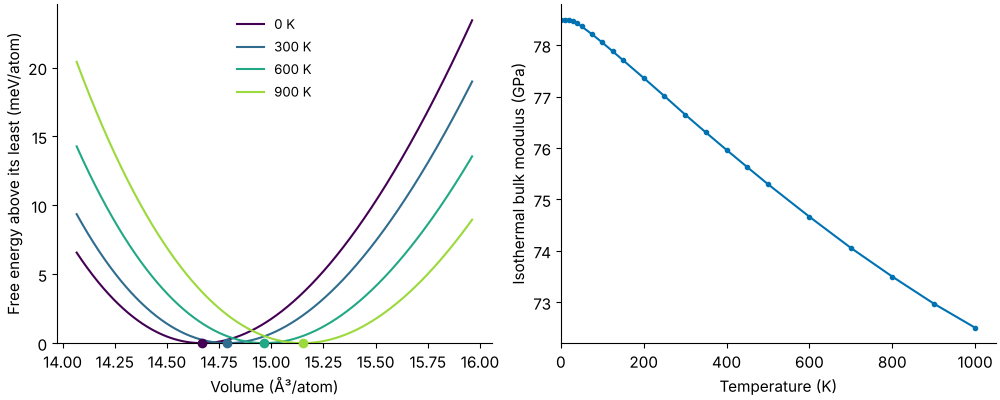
The fitted quasi-harmonic free energy of ordering F3-1 against volume, each curve measured from its own lowest value, with a dot on each minimum that lies inside the range (left). The bulk modulus is the curvature at the minimum (right).

#### Error bars

The first-order calculation was repeated with a supercell of 1140 atoms, a mesh of 4×4×6 and strains of ±1.0%. Its lowest mode is 0.40 THz. At 300 K the two runs give the following.

| Run | α along a (10⁻⁶/K) | along b | along c | α volume | γ = αBV/Cv | Static B (GPa) | Cp (J/(K mol of atoms)) | Entropy (J/(K mol of atoms)) |
| --- | --- | --- | --- | --- | --- | --- | --- | --- |
| Main | 14.64 | 10.52 | 12.30 | 42.10 | 1.50 | 79.56 | 19.94 | 24.27 |
| Repeated | 13.13 | 10.85 | 10.48 | 39.86 | 1.43 | 79.76 | 19.91 | 24.28 |

The fit over volume was repeated without an outer volume.

| Fit | B (GPa) | α volume (10⁻⁶/K) |
| --- | --- | --- |
| All volumes | 76.65 | 38.02 |
| Without the smallest | 76.37 | 37.96 |
| Without the largest | 77.89 | 37.18 |

| Value | Source | Arithmetic | Change |
| --- | --- | --- | --- |
| Volume expansion, first order (10⁻⁶/K) | supercell, mesh and strain | 39.86 − 42.10 | −2.24 |
| Volume expansion, first order (10⁻⁶/K) | the two theories | 38.02 − 42.10 | −4.08 |
| Volume expansion, quasi-harmonic over volume (10⁻⁶/K) | the two theories | 42.10 − 38.02 | 4.08 |
| Volume expansion, quasi-harmonic over volume (10⁻⁶/K) | the fit's range | 37.18 − 38.02 | −0.84 |
| Grüneisen parameter, αBV/Cv | supercell, mesh and strain | 1.43 − 1.50 | −0.07 |
| Grüneisen parameter, αBV/Cv | the two theories | −4.08 × 0.0357, which is BV/Cv in 10⁶ K | −0.15 |
| Cp (J/(K mol of atoms)) | supercell, mesh and strain | 19.91 − 19.94 | −0.03 |
| Cp (J/(K mol of atoms)) | the expansion's bar | 2 × 4.65/42.10 × 0.37, which is Cp − Cv | 0.08 |
| Vibrational entropy (J/(K mol of atoms)) | supercell, mesh and strain | 24.28 − 24.27 | 0.01 |
| Static bulk modulus (GPa) | supercell, mesh and strain | 79.76 − 79.56 | 0.20 |
| Bulk modulus, quasi-harmonic over volume (GPa) | the fit's range | 77.89 − 76.65 | 1.24 |

A value's bar is the root of the sum of the squares of its changes, and at least one in the last place that is printed.

### Ordering F3-2

The ordering (P1, 60 atoms) was taken from DFT and relaxed again in the learned potential, since phonons need a structure at rest in the forces that are used. Its volume went from 14.689 to 14.594 Å³ per atom, a change of −0.6%, and the furthest that an atom moved within the cell was 0.062 Å. The conventional cell is then a = 10.140, b = 10.311 and c = 10.361 Å, with α = 67.4°, β = 61.2° and γ = 78.1°.

The force constants come from moving each of the 60 atoms of the primitive cell by ±0.02 Å along three axes, in a supercell of 3180 atoms whose shortest repeat is 38.7 Å. On a mesh of 6×6×6 wave vectors, which avoids Γ, the frequencies reach 30.26 THz and average 9.99 THz. The lowest is 0.29 THz, so none is imaginary.

The mesh's modes are spread as follows, per atom of the crystal. Each mode is divided among the elements by their shares of its kinetic energy.

| Frequency (THz) | All | O | Si | Ti | Ge | Zr | Ba | Pb |
| --- | --- | --- | --- | --- | --- | --- | --- | --- |
| 0.00 to 1.01 | 0.0174 | 0.0054 | 0.0003 | 0.0003 | 0.0007 | 0.0005 | 0.0088 | 0.0015 |
| 1.01 to 2.02 | 0.1571 | 0.0262 | 0.0018 | 0.0020 | 0.0048 | 0.0025 | 0.0987 | 0.0210 |
| 2.02 to 3.03 | 0.3191 | 0.0412 | 0.0026 | 0.0035 | 0.0080 | 0.0044 | 0.2295 | 0.0300 |
| 3.03 to 4.04 | 0.3015 | 0.0702 | 0.0030 | 0.0044 | 0.0117 | 0.0106 | 0.1787 | 0.0230 |
| 4.04 to 5.04 | 0.2164 | 0.1152 | 0.0054 | 0.0063 | 0.0208 | 0.0118 | 0.0471 | 0.0099 |
| 5.04 to 6.05 | 0.2182 | 0.1469 | 0.0091 | 0.0070 | 0.0208 | 0.0099 | 0.0177 | 0.0068 |
| 6.05 to 7.06 | 0.1858 | 0.1369 | 0.0076 | 0.0072 | 0.0137 | 0.0111 | 0.0071 | 0.0023 |
| 7.06 to 8.07 | 0.1789 | 0.1328 | 0.0060 | 0.0084 | 0.0078 | 0.0179 | 0.0045 | 0.0014 |
| 8.07 to 9.08 | 0.1394 | 0.1068 | 0.0046 | 0.0078 | 0.0057 | 0.0111 | 0.0022 | 0.0012 |
| 9.08 to 10.09 | 0.1289 | 0.1009 | 0.0020 | 0.0094 | 0.0070 | 0.0076 | 0.0013 | 0.0007 |
| 10.09 to 11.10 | 0.1275 | 0.1024 | 0.0015 | 0.0080 | 0.0111 | 0.0031 | 0.0011 | 0.0003 |
| 11.10 to 12.11 | 0.1471 | 0.1234 | 0.0029 | 0.0068 | 0.0090 | 0.0037 | 0.0011 | 0.0002 |
| 12.11 to 13.11 | 0.0941 | 0.0777 | 0.0018 | 0.0051 | 0.0067 | 0.0019 | 0.0008 | 0.0002 |
| 13.11 to 14.12 | 0.0020 | 0.0015 | 0.0000 | 0.0002 | 0.0002 | 0.0000 | 0.0000 | 0.0000 |
| 14.12 to 15.13 | 0.0895 | 0.0669 | 0.0168 | 0.0047 | 0.0003 | 0.0004 | 0.0004 | 0.0000 |
| 15.13 to 16.14 | 0.0903 | 0.0675 | 0.0186 | 0.0024 | 0.0002 | 0.0012 | 0.0003 | 0.0000 |
| 16.14 to 17.15 | 0.0400 | 0.0326 | 0.0025 | 0.0040 | 0.0001 | 0.0006 | 0.0001 | 0.0000 |
| 17.15 to 18.16 | 0.0168 | 0.0151 | 0.0002 | 0.0010 | 0.0002 | 0.0002 | 0.0000 | 0.0000 |
| 18.16 to 19.17 | 0.0378 | 0.0337 | 0.0003 | 0.0019 | 0.0012 | 0.0004 | 0.0000 | 0.0002 |
| 19.17 to 20.18 | 0.0488 | 0.0434 | 0.0003 | 0.0015 | 0.0023 | 0.0002 | 0.0000 | 0.0011 |
| 20.18 to 21.18 | 0.0443 | 0.0384 | 0.0016 | 0.0011 | 0.0030 | 0.0001 | 0.0000 | 0.0001 |
| 21.18 to 22.19 | 0.0471 | 0.0391 | 0.0035 | 0.0017 | 0.0023 | 0.0003 | 0.0001 | 0.0001 |
| 22.19 to 23.20 | 0.0367 | 0.0307 | 0.0034 | 0.0007 | 0.0018 | 0.0001 | 0.0000 | 0.0000 |
| 23.20 to 24.21 | 0.0480 | 0.0406 | 0.0028 | 0.0012 | 0.0033 | 0.0001 | 0.0000 | 0.0000 |
| 24.21 to 25.22 | 0.0824 | 0.0688 | 0.0045 | 0.0026 | 0.0063 | 0.0001 | 0.0001 | 0.0000 |
| 25.22 to 26.23 | 0.0668 | 0.0594 | 0.0058 | 0.0005 | 0.0009 | 0.0002 | 0.0001 | 0.0000 |
| 26.23 to 27.24 | 0.0349 | 0.0236 | 0.0106 | 0.0004 | 0.0002 | 0.0000 | 0.0000 | 0.0000 |
| 27.24 to 28.25 | 0.0015 | 0.0008 | 0.0007 | 0.0000 | 0.0000 | 0.0000 | 0.0000 | 0.0000 |
| 28.25 to 29.26 | 0.0318 | 0.0248 | 0.0069 | 0.0001 | 0.0000 | 0.0000 | 0.0000 | 0.0000 |
| 29.26 to 30.26 | 0.0500 | 0.0271 | 0.0227 | 0.0000 | 0.0000 | 0.0000 | 0.0000 | 0.0000 |

#### Heat capacity and entropy

With x = hν/kT, a mode adds k·x²eˣ/(eˣ − 1)² to the heat capacity, k[x/(eˣ − 1) − ln(1 − e⁻ˣ)] to the entropy, and hν/2 + kT ln(1 − e⁻ˣ) to the free energy. These are averaged over the mesh, and given per atom. The mean square frequency is 158.25 THz², which corresponds to a Debye temperature of (h/k)·√(5⟨ν²⟩/3) = 779 K.

| T (K) | Free energy (meV) | Energy (meV) | Entropy (k) | Cv (k) | Cv (J/(g K)) |
| --- | --- | --- | --- | --- | --- |
| 0 | 61.98 | 61.98 | 0.0000 | 0.0000 | 0.0000 |
| 30 | 61.91 | 62.17 | 0.0995 | 0.2501 | 0.0388 |
| 40 | 61.79 | 62.46 | 0.1944 | 0.4184 | 0.0649 |
| 50 | 61.57 | 62.89 | 0.3056 | 0.5822 | 0.0902 |
| 75 | 60.59 | 64.55 | 0.6125 | 0.9440 | 0.1463 |
| 100 | 58.93 | 66.91 | 0.9258 | 1.2381 | 0.1919 |
| 125 | 56.61 | 69.84 | 1.2286 | 1.4766 | 0.2289 |
| 150 | 53.65 | 73.24 | 1.5157 | 1.6723 | 0.2592 |
| 200 | 45.97 | 81.13 | 2.0404 | 1.9730 | 0.3058 |
| 250 | 36.15 | 90.13 | 2.5053 | 2.1915 | 0.3397 |
| 300 | 24.45 | 99.94 | 2.9200 | 2.3541 | 0.3649 |
| 350 | 11.05 | 110.35 | 3.2925 | 2.4767 | 0.3839 |
| 400 | −3.87 | 121.24 | 3.6296 | 2.5701 | 0.3984 |
| 450 | −20.18 | 132.47 | 3.9367 | 2.6423 | 0.4095 |
| 500 | −37.76 | 143.98 | 4.2181 | 2.6987 | 0.4183 |
| 600 | −76.32 | 167.61 | 4.7178 | 2.7792 | 0.4308 |
| 700 | −118.88 | 191.80 | 5.1504 | 2.8321 | 0.4390 |
| 800 | −164.93 | 216.37 | 5.5311 | 2.8685 | 0.4446 |
| 900 | −214.09 | 241.21 | 5.8706 | 2.8944 | 0.4486 |
| 1000 | −266.02 | 266.24 | 6.1766 | 2.9135 | 0.4516 |

#### Stiffness

The cell was strained by ±0.6% in each of the six Voigt directions, with shears as engineering strains, and its atoms were relaxed each time. x, y and z are the Cartesian axes in which the conventional cell's unit vectors are a = (1.000, 0.000, 0.000), b = (0.206, 0.979, 0.000), c = (0.483, 0.291, 0.826). Stresses are in GPa, and positive in tension.

| Strain | xx | yy | zz | yz | xz | xy | Energy (meV/atom) | Largest shift (Å) |
| --- | --- | --- | --- | --- | --- | --- | --- | --- |
| +xx | 0.842 | 0.285 | 0.278 | 0.020 | 0.001 | −0.006 | 0.235 | 0.046 |
| −xx | −0.890 | −0.298 | −0.278 | −0.021 | 0.000 | −0.002 | 0.243 | 0.052 |
| +yy | 0.283 | 1.017 | 0.295 | −0.021 | 0.012 | −0.017 | 0.283 | 0.031 |
| −yy | −0.299 | −1.072 | −0.310 | 0.026 | −0.015 | 0.016 | 0.293 | 0.026 |
| +zz | 0.272 | 0.297 | 0.860 | 0.049 | 0.065 | −0.016 | 0.239 | 0.037 |
| −zz | −0.284 | −0.308 | −0.909 | −0.046 | −0.066 | 0.017 | 0.246 | 0.039 |
| +yz | 0.016 | −0.029 | 0.042 | 0.279 | −0.017 | 0.027 | 0.078 | 0.021 |
| −yz | −0.024 | 0.018 | −0.053 | −0.275 | 0.020 | −0.025 | 0.078 | 0.022 |
| +xz | −0.003 | 0.012 | 0.059 | −0.019 | 0.303 | 0.010 | 0.085 | 0.024 |
| −xz | −0.004 | −0.016 | −0.072 | 0.018 | −0.303 | −0.010 | 0.085 | 0.023 |
| +xy | −0.008 | −0.020 | −0.019 | 0.025 | 0.009 | 0.306 | 0.086 | 0.012 |
| −xy | −0.003 | 0.013 | 0.014 | −0.026 | −0.010 | −0.304 | 0.086 | 0.011 |

Each column of the stiffness is the difference between two such stresses over 0.012. So C₁₁ = (0.842 − (−0.890))/0.012 = 144.4 GPa. Making the matrix symmetric and giving it the relaxed structure's symmetry changes no entry by more than 0.1 GPa.

| C (GPa) | xx | yy | zz | yz | xz | xy |
| --- | --- | --- | --- | --- | --- | --- |
| xx | 144.4 | 48.6 | 46.4 | 3.4 | 0.1 | −0.4 |
| yy | 48.6 | 174.0 | 50.4 | −3.9 | 2.3 | −2.7 |
| zz | 46.4 | 50.4 | 147.4 | 7.9 | 10.9 | −2.8 |
| yz | 3.4 | −3.9 | 7.9 | 46.2 | −3.1 | 4.3 |
| xz | 0.1 | 2.3 | 10.9 | −3.1 | 50.6 | 1.7 |
| xy | −0.4 | −2.7 | −2.8 | 4.3 | 1.7 | 50.9 |

Its least eigenvalue is 40.4 GPa, so it resists every strain. Its inverse is the compliance S, and one over the sum of S's upper left nine entries is the static bulk modulus under even pressure, 82.6 GPa.

#### Grüneisen parameters

The force constants were calculated again in each of the twelve strained cells. A mode with eigenvector e and angular frequency ω then has γᵢ = −⟨e|∂D/∂εᵢ|e⟩/(2ω²) = −∂ln ω/∂εᵢ, where D is the dynamical matrix, and its volume parameter is the mean of γ along x, y and z. The optical modes at Γ are these. Modes within 0.005 THz share their mean. No separate long-range electric term is added to the phonons, so the splitting of longitudinal from transverse optical modes is missing at Γ and rough near it.

| Mode | THz | Mostly | γ xx | γ yy | γ zz | γ volume |
| --- | --- | --- | --- | --- | --- | --- |
| 4 | 1.12 | Ba 50% | 0.98 | 6.76 | 1.18 | 2.97 |
| 5 | 1.53 | Ba 65% | 2.40 | 5.06 | 5.92 | 4.46 |
| 6 | 1.67 | Ba 67% | 1.03 | 2.13 | 1.40 | 1.52 |
| 7 | 1.72 | Ba 64% | 3.42 | 4.12 | 6.10 | 4.55 |
| 8 | 1.81 | Ba 50% | 3.02 | 2.35 | 3.96 | 3.11 |
| 9 | 1.87 | Ba 80% | 3.03 | 3.07 | 2.24 | 2.78 |
| 10 | 1.98 | Ba 59% | 1.60 | 2.11 | 1.75 | 1.82 |
| 11 | 2.02 | Ba 59% | 2.82 | 1.93 | 3.42 | 2.72 |
| 12 | 2.08 | Ba 62% | 3.24 | 1.81 | 3.39 | 2.81 |
| 13 | 2.09 | Ba 76% | 2.04 | 2.40 | 2.53 | 2.32 |
| 14 | 2.13 | Ba 73% | 2.59 | 3.06 | 2.04 | 2.56 |
| 15 | 2.25 | Ba 63% | 3.37 | 4.15 | 2.49 | 3.34 |
| 16 | 2.32 | Ba 75% | 3.21 | 2.56 | 2.47 | 2.74 |
| 17 | 2.37 | Ba 73% | 2.24 | 2.26 | 2.78 | 2.43 |
| 18 | 2.39 | Ba 58% | 1.94 | 1.26 | 1.98 | 1.73 |
| 19 | 2.44 | Ba 66% | 2.56 | 2.21 | 2.68 | 2.48 |
| 20 | 2.51 | Ba 74% | 2.04 | 2.74 | 2.07 | 2.28 |
| 21 | 2.58 | Ba 74% | 1.79 | 2.12 | 1.69 | 1.87 |
| 22 | 2.66 | Ba 70% | 2.68 | 2.25 | 1.21 | 2.05 |
| 23 | 2.68 | Ba 82% | 2.67 | 1.71 | 0.72 | 1.70 |
| 24 | 2.71 | Ba 69% | 1.60 | 2.28 | 2.25 | 2.04 |
| 25 | 2.72 | Ba 80% | 1.60 | 2.28 | 2.25 | 2.04 |
| 26 | 2.80 | Ba 68% | 2.29 | 2.08 | 1.42 | 1.93 |
| 27 | 2.83 | Ba 77% | 1.46 | 1.99 | 1.93 | 1.79 |
| 28 | 2.88 | Ba 77% | 2.03 | 1.85 | 1.72 | 1.87 |
| 29 | 2.93 | Ba 71% | 1.52 | 3.15 | 1.78 | 2.15 |
| 30 | 2.97 | Ba 75% | 1.48 | 2.19 | 2.39 | 2.02 |
| 31 | 3.02 | Ba 68% | 1.48 | 2.50 | 1.71 | 1.90 |
| 32 | 3.09 | Ba 69% | 1.72 | 1.90 | 1.97 | 1.87 |
| 33 | 3.12 | Ba 76% | 1.68 | 1.74 | 1.65 | 1.69 |
| 34 | 3.22 | Ba 71% | 1.90 | 1.78 | 1.82 | 1.83 |
| 35 | 3.27 | Ba 73% | 1.99 | 1.80 | 1.67 | 1.82 |
| 36 | 3.30 | Ba 63% | 1.37 | 1.80 | 1.87 | 1.68 |
| 37 | 3.36 | Ba 74% | 2.09 | 1.52 | 1.50 | 1.71 |
| 38 | 3.42 | Ba 58% | 1.49 | 2.11 | 1.66 | 1.76 |
| 39 | 3.44 | Ba 70% | 1.22 | 1.72 | 1.86 | 1.60 |
| 40 | 3.49 | Ba 57% | 2.17 | 2.22 | 1.33 | 1.90 |
| 41 | 3.57 | Ba 62% | 1.72 | 2.23 | 1.33 | 1.76 |
| 42 | 3.62 | Ba 64% | 1.91 | 1.96 | 1.72 | 1.86 |
| 43 | 3.64 | Ba 60% | 1.88 | 1.26 | 1.69 | 1.61 |
| 44 | 3.73 | O 47% | 1.59 | 2.70 | 2.91 | 2.40 |
| 45 | 3.81 | Ba 60% | 1.02 | 1.46 | 2.09 | 1.52 |
| 46 | 3.85 | Ba 61% | 1.69 | 1.40 | 1.60 | 1.56 |
| 47 | 3.91 | Ba 44% | 2.05 | 2.27 | 2.79 | 2.37 |
| 48 | 4.01 | O 45% | 3.41 | 1.95 | 1.57 | 2.31 |
| 49 | 4.09 | O 42% | 2.44 | 2.96 | 1.29 | 2.23 |
| 50 | 4.11 | O 42% | 2.19 | 1.59 | 1.49 | 1.76 |
| 51 | 4.25 | Ba 36% | 1.67 | 1.77 | 1.59 | 1.68 |
| 52 | 4.25 | O 47% | 2.20 | 2.24 | 1.97 | 2.13 |
| 53 | 4.41 | O 62% | 1.15 | 1.93 | 2.03 | 1.70 |
| 54 | 4.47 | O 45% | 1.28 | 1.22 | 0.15 | 0.88 |
| 55 | 4.57 | O 60% | 2.21 | 2.19 | 1.83 | 2.08 |
| 56 | 4.62 | O 52% | 1.23 | 3.54 | 1.09 | 1.95 |
| 57 | 4.70 | O 55% | 1.66 | 2.11 | 2.18 | 1.98 |
| 58 | 4.78 | O 64% | 1.60 | 1.65 | 1.15 | 1.47 |
| 59 | 4.92 | O 62% | 2.18 | 1.51 | 1.67 | 1.79 |
| 60 | 4.95 | O 65% | 1.73 | 1.79 | 1.79 | 1.77 |
| 61 | 5.06 | O 62% | 2.26 | 1.50 | 1.72 | 1.83 |
| 62 | 5.08 | O 64% | 1.65 | 2.55 | 1.62 | 1.94 |
| 63 | 5.14 | O 62% | 1.58 | 1.09 | 1.96 | 1.54 |
| 64 | 5.22 | O 58% | 1.95 | 1.95 | 1.64 | 1.84 |
| 65 | 5.37 | O 67% | 1.07 | 2.04 | 1.23 | 1.45 |
| 66 | 5.45 | O 70% | 2.45 | 1.84 | 1.84 | 2.04 |
| 67 | 5.51 | O 55% | 1.31 | 1.92 | 0.98 | 1.40 |
| 68 | 5.56 | O 63% | 1.37 | 1.42 | 1.50 | 1.43 |
| 69 | 5.67 | O 67% | 0.89 | 1.52 | 0.98 | 1.13 |
| 70 | 5.79 | O 67% | 1.65 | 1.08 | 1.15 | 1.30 |
| 71 | 5.83 | O 78% | 1.17 | 2.06 | 1.40 | 1.54 |
| 72 | 5.89 | O 70% | 1.16 | 0.79 | 1.32 | 1.09 |
| 73 | 6.01 | O 70% | 1.22 | 1.02 | 1.73 | 1.32 |
| 74 | 6.04 | O 72% | 1.52 | 1.43 | 1.46 | 1.47 |
| 75 | 6.08 | O 75% | 1.01 | 1.27 | 1.61 | 1.29 |
| 76 | 6.18 | O 72% | 0.71 | 1.63 | 1.12 | 1.15 |
| 77 | 6.27 | O 80% | 1.07 | 1.86 | 0.93 | 1.29 |
| 78 | 6.31 | O 67% | 1.16 | 1.50 | 1.40 | 1.35 |
| 79 | 6.35 | O 78% | 1.68 | 1.61 | 1.18 | 1.49 |
| 80 | 6.55 | O 72% | 1.10 | 1.32 | 1.57 | 1.33 |
| 81 | 6.68 | O 75% | 1.49 | 1.83 | 1.20 | 1.51 |
| 82 | 6.75 | O 75% | 0.69 | 0.59 | 1.34 | 0.87 |
| 83 | 6.79 | O 83% | 1.46 | 1.72 | 1.05 | 1.41 |
| 84 | 7.02 | O 79% | 1.15 | 1.50 | 0.85 | 1.16 |
| 85 | 7.07 | O 63% | 1.14 | 1.33 | 1.44 | 1.31 |
| 86 | 7.10 | O 75% | 0.94 | 1.01 | 1.25 | 1.07 |
| 87 | 7.15 | O 72% | 1.01 | 1.22 | 1.31 | 1.18 |
| 88 | 7.22 | O 80% | 1.43 | 1.68 | 1.25 | 1.45 |
| 89 | 7.32 | O 67% | 1.92 | 1.18 | 0.90 | 1.34 |
| 90 | 7.38 | O 79% | 1.20 | 1.12 | 0.95 | 1.09 |
| 91 | 7.48 | O 73% | 1.31 | 1.31 | 1.10 | 1.24 |
| 92 | 7.58 | O 64% | 0.32 | 1.22 | 1.04 | 0.86 |
| 93 | 7.65 | O 80% | 0.54 | 1.36 | 1.26 | 1.05 |
| 94 | 7.74 | O 75% | 1.51 | 1.39 | 1.22 | 1.38 |
| 95 | 7.75 | O 74% | 0.82 | 1.00 | 1.11 | 0.98 |
| 96 | 7.98 | O 79% | 0.85 | 1.02 | 0.88 | 0.92 |
| 97 | 8.05 | O 66% | 0.06 | 0.91 | 1.17 | 0.71 |
| 98 | 8.22 | O 83% | 0.86 | 1.14 | 1.23 | 1.08 |
| 99 | 8.26 | O 75% | 1.22 | 0.80 | 0.98 | 1.00 |
| 100 | 8.45 | O 81% | 0.84 | 1.23 | 0.97 | 1.01 |
| 101 | 8.56 | O 77% | 1.09 | 0.68 | 1.15 | 0.97 |
| 102 | 8.63 | O 82% | 0.94 | 1.20 | 1.15 | 1.10 |
| 103 | 8.87 | O 86% | 0.58 | 0.93 | 0.59 | 0.70 |
| 104 | 8.95 | O 71% | 0.94 | 0.87 | 0.78 | 0.87 |
| 105 | 8.99 | O 87% | 0.89 | 0.67 | 0.60 | 0.72 |
| 106 | 9.24 | O 72% | 0.43 | 0.95 | 0.66 | 0.68 |
| 107 | 9.47 | O 71% | 1.07 | 0.79 | 0.39 | 0.75 |
| 108 | 9.54 | O 82% | 0.31 | 0.59 | 0.44 | 0.45 |
| 109 | 9.65 | O 71% | 0.95 | 0.78 | 0.92 | 0.88 |
| 110 | 9.70 | O 67% | 0.59 | 0.60 | 0.74 | 0.64 |
| 111 | 9.82 | O 88% | 0.60 | 0.98 | 0.80 | 0.79 |
| 112 | 10.06 | O 81% | 0.80 | 0.80 | 0.70 | 0.77 |
| 113 | 10.19 | O 90% | 0.62 | 0.62 | 0.70 | 0.65 |
| 114 | 10.26 | O 81% | 0.24 | 0.49 | 0.50 | 0.41 |
| 115 | 10.37 | O 72% | 0.43 | 0.48 | 0.40 | 0.44 |
| 116 | 10.55 | O 78% | 0.81 | 0.72 | 0.65 | 0.73 |
| 117 | 10.65 | O 83% | 0.46 | 0.66 | 0.60 | 0.57 |
| 118 | 10.86 | O 81% | 0.21 | 0.37 | 0.55 | 0.38 |
| 119 | 10.89 | O 80% | 0.77 | 0.58 | 0.63 | 0.66 |
| 120 | 11.03 | O 76% | 0.64 | 0.57 | 0.34 | 0.52 |
| 121 | 11.12 | O 87% | 0.30 | 0.48 | 0.51 | 0.43 |
| 122 | 11.24 | O 80% | 0.50 | 0.57 | 0.40 | 0.49 |
| 123 | 11.35 | O 84% | 0.43 | 0.40 | 0.22 | 0.35 |
| 124 | 11.54 | O 83% | 0.42 | 0.49 | 0.41 | 0.44 |
| 125 | 11.73 | O 91% | 0.48 | 0.40 | 0.46 | 0.45 |
| 126 | 11.77 | O 88% | 0.71 | 0.49 | 0.60 | 0.60 |
| 127 | 11.91 | O 88% | 0.31 | 0.44 | 0.43 | 0.39 |
| 128 | 11.98 | O 79% | 0.68 | 0.59 | 0.34 | 0.54 |
| 129 | 12.07 | O 87% | 0.90 | 0.81 | 0.76 | 0.82 |
| 130 | 12.23 | O 77% | 0.53 | 0.53 | 0.67 | 0.58 |
| 131 | 12.50 | O 81% | 0.59 | 0.54 | 0.46 | 0.53 |
| 132 | 12.55 | O 81% | 0.62 | 0.70 | 0.70 | 0.67 |
| 133 | 12.75 | O 83% | 0.32 | 0.45 | 0.43 | 0.40 |
| 134 | 12.99 | O 81% | 0.65 | 0.44 | 0.64 | 0.58 |
| 135 | 14.20 | O 70% | 0.62 | 1.24 | 0.81 | 0.89 |
| 136 | 14.39 | O 74% | 0.33 | 0.54 | 0.31 | 0.39 |
| 137 | 14.53 | O 73% | 0.26 | 0.50 | 0.17 | 0.31 |
| 138 | 14.79 | O 75% | 0.48 | 0.20 | 0.28 | 0.32 |
| 139 | 14.91 | O 80% | 0.33 | 0.45 | 0.39 | 0.39 |
| 140 | 15.21 | O 79% | 0.58 | 0.51 | 0.35 | 0.48 |
| 141 | 15.26 | O 75% | 0.19 | 0.22 | 0.33 | 0.25 |
| 142 | 15.39 | O 75% | 0.12 | 0.49 | 0.46 | 0.36 |
| 143 | 15.45 | O 82% | 0.48 | 0.95 | 0.80 | 0.74 |
| 144 | 15.77 | O 70% | 0.37 | 0.80 | 0.31 | 0.49 |
| 145 | 16.05 | O 66% | 0.23 | 0.41 | 0.25 | 0.30 |
| 146 | 16.27 | O 78% | 0.60 | 1.33 | 0.58 | 0.84 |
| 147 | 16.38 | O 88% | 1.87 | 1.73 | 0.78 | 1.46 |
| 148 | 17.12 | O 87% | 0.52 | 0.92 | 0.41 | 0.62 |
| 149 | 18.22 | O 89% | 0.18 | 0.66 | 0.07 | 0.30 |
| 150 | 18.75 | O 89% | 0.74 | 1.21 | 0.52 | 0.82 |
| 151 | 19.09 | O 92% | 0.67 | 1.04 | 0.63 | 0.78 |
| 152 | 19.34 | O 91% | −0.67 | −0.33 | 0.72 | −0.10 |
| 153 | 19.80 | O 87% | 0.21 | 0.61 | 0.31 | 0.38 |
| 154 | 20.04 | O 88% | 0.14 | 0.51 | 0.36 | 0.34 |
| 155 | 20.61 | O 88% | 0.46 | 0.74 | 0.59 | 0.60 |
| 156 | 20.92 | O 86% | 0.07 | 0.31 | 0.23 | 0.20 |
| 157 | 21.24 | O 82% | −0.14 | 0.51 | 0.26 | 0.21 |
| 158 | 21.72 | O 78% | 0.45 | 0.74 | 0.50 | 0.57 |
| 159 | 21.83 | O 89% | 0.66 | 0.80 | 0.51 | 0.66 |
| 160 | 22.70 | O 86% | 0.36 | 0.81 | 0.41 | 0.53 |
| 161 | 22.82 | O 82% | 0.28 | 0.69 | 0.49 | 0.49 |
| 162 | 22.97 | O 78% | 0.48 | 0.87 | 0.57 | 0.64 |
| 163 | 23.57 | O 88% | 0.38 | 0.64 | 0.70 | 0.58 |
| 164 | 23.86 | O 87% | 0.48 | 0.49 | 0.69 | 0.55 |
| 165 | 24.49 | O 86% | 0.77 | 0.20 | 0.30 | 0.42 |
| 166 | 24.54 | O 87% | 0.24 | 0.36 | 0.24 | 0.28 |
| 167 | 24.66 | O 81% | 0.60 | 0.29 | 0.44 | 0.44 |
| 168 | 24.74 | O 77% | 0.05 | 0.46 | 0.22 | 0.24 |
| 169 | 25.06 | O 85% | 0.34 | 0.23 | 0.05 | 0.20 |
| 170 | 25.64 | O 88% | 0.43 | 0.80 | 0.56 | 0.60 |
| 171 | 25.78 | O 93% | 0.65 | 0.66 | 0.47 | 0.59 |
| 172 | 25.94 | O 97% | 0.37 | 0.28 | 0.36 | 0.34 |
| 173 | 26.10 | O 79% | 0.51 | 0.66 | 0.31 | 0.49 |
| 174 | 26.55 | O 73% | 0.44 | 0.31 | 0.28 | 0.34 |
| 175 | 26.92 | O 63% | 0.27 | 0.49 | 0.42 | 0.39 |
| 176 | 28.21 | O 54% | 0.62 | 0.23 | 0.26 | 0.37 |
| 177 | 28.36 | O 99% | 0.65 | 0.65 | 0.84 | 0.71 |
| 178 | 29.44 | O 54% | 0.30 | 0.59 | 0.49 | 0.46 |
| 179 | 29.69 | O 55% | 0.51 | 0.51 | 0.59 | 0.54 |
| 180 | 29.88 | O 54% | 0.52 | 0.37 | 0.42 | 0.44 |

Over the whole mesh, with the branches numbered by frequency at each wave vector:

| Branch | Range (THz) | Mean γ | Its standard deviation | Heat capacity at 300 K (k) | Mostly |
| --- | --- | --- | --- | --- | --- |
| 1 | 0.29 to 1.12 | 6.29 | 2.73 | 0.998 | Ba 50% |
| 2 | 0.33 to 1.39 | 3.38 | 1.13 | 0.997 | Ba 57% |
| 3 | 0.54 to 1.51 | 3.29 | 1.02 | 0.996 | Ba 57% |
| 4 | 1.08 to 1.61 | 2.98 | 0.79 | 0.995 | Ba 60% |
| 5 | 1.44 to 1.69 | 3.26 | 0.73 | 0.995 | Ba 64% |
| 6 | 1.60 to 1.78 | 2.68 | 0.51 | 0.994 | Ba 64% |
| 7 | 1.68 to 1.85 | 2.79 | 0.51 | 0.993 | Ba 66% |
| 8 | 1.77 to 1.91 | 2.51 | 0.46 | 0.993 | Ba 64% |
| 9 | 1.84 to 1.96 | 2.45 | 0.50 | 0.992 | Ba 65% |
| 10 | 1.89 to 2.05 | 2.40 | 0.42 | 0.992 | Ba 67% |
| 11 | 1.94 to 2.09 | 2.28 | 0.36 | 0.991 | Ba 67% |
| 12 | 2.01 to 2.15 | 2.28 | 0.32 | 0.991 | Ba 68% |
| 13 | 2.10 to 2.23 | 2.21 | 0.33 | 0.990 | Ba 70% |
| 14 | 2.14 to 2.26 | 2.20 | 0.27 | 0.990 | Ba 70% |
| 15 | 2.22 to 2.32 | 2.36 | 0.32 | 0.989 | Ba 70% |
| 16 | 2.27 to 2.36 | 2.18 | 0.32 | 0.989 | Ba 71% |
| 17 | 2.31 to 2.41 | 2.28 | 0.27 | 0.988 | Ba 73% |
| 18 | 2.37 to 2.46 | 2.24 | 0.28 | 0.988 | Ba 71% |
| 19 | 2.42 to 2.53 | 2.18 | 0.21 | 0.987 | Ba 72% |
| 20 | 2.46 to 2.58 | 2.19 | 0.27 | 0.987 | Ba 74% |
| 21 | 2.54 to 2.63 | 2.12 | 0.20 | 0.986 | Ba 74% |
| 22 | 2.59 to 2.68 | 2.11 | 0.22 | 0.985 | Ba 74% |
| 23 | 2.63 to 2.75 | 2.05 | 0.20 | 0.985 | Ba 73% |
| 24 | 2.68 to 2.79 | 1.96 | 0.23 | 0.984 | Ba 72% |
| 25 | 2.72 to 2.84 | 1.91 | 0.20 | 0.984 | Ba 73% |
| 26 | 2.77 to 2.89 | 1.92 | 0.21 | 0.983 | Ba 73% |
| 27 | 2.82 to 2.93 | 1.90 | 0.16 | 0.983 | Ba 72% |
| 28 | 2.85 to 2.97 | 1.86 | 0.19 | 0.982 | Ba 73% |
| 29 | 2.91 to 3.02 | 1.86 | 0.22 | 0.981 | Ba 73% |
| 30 | 2.96 to 3.07 | 1.84 | 0.17 | 0.981 | Ba 74% |
| 31 | 3.02 to 3.12 | 1.77 | 0.18 | 0.980 | Ba 72% |
| 32 | 3.06 to 3.16 | 1.77 | 0.20 | 0.980 | Ba 72% |
| 33 | 3.11 to 3.20 | 1.77 | 0.17 | 0.979 | Ba 73% |
| 34 | 3.15 to 3.23 | 1.82 | 0.20 | 0.979 | Ba 70% |
| 35 | 3.19 to 3.30 | 1.73 | 0.17 | 0.978 | Ba 70% |
| 36 | 3.25 to 3.36 | 1.77 | 0.15 | 0.977 | Ba 67% |
| 37 | 3.31 to 3.40 | 1.77 | 0.15 | 0.976 | Ba 65% |
| 38 | 3.36 to 3.48 | 1.78 | 0.19 | 0.976 | Ba 62% |
| 39 | 3.40 to 3.52 | 1.76 | 0.22 | 0.975 | Ba 64% |
| 40 | 3.45 to 3.57 | 1.79 | 0.20 | 0.974 | Ba 62% |
| 41 | 3.48 to 3.62 | 1.76 | 0.21 | 0.973 | Ba 59% |
| 42 | 3.56 to 3.66 | 1.81 | 0.24 | 0.973 | Ba 57% |
| 43 | 3.61 to 3.74 | 1.84 | 0.24 | 0.972 | Ba 53% |
| 44 | 3.66 to 3.78 | 1.90 | 0.23 | 0.971 | Ba 50% |
| 45 | 3.72 to 3.88 | 1.91 | 0.21 | 0.970 | Ba 46% |
| 46 | 3.79 to 3.93 | 1.99 | 0.21 | 0.969 | Ba 41% |
| 47 | 3.87 to 4.02 | 2.01 | 0.20 | 0.967 | O 39% |
| 48 | 3.94 to 4.08 | 1.98 | 0.21 | 0.966 | O 40% |
| 49 | 4.02 to 4.17 | 2.02 | 0.21 | 0.965 | O 42% |
| 50 | 4.11 to 4.24 | 2.09 | 0.21 | 0.964 | O 48% |
| 51 | 4.18 to 4.31 | 1.91 | 0.20 | 0.962 | O 48% |
| 52 | 4.24 to 4.39 | 1.92 | 0.20 | 0.961 | O 49% |
| 53 | 4.32 to 4.46 | 1.82 | 0.25 | 0.960 | O 51% |
| 54 | 4.42 to 4.55 | 1.85 | 0.29 | 0.958 | O 53% |
| 55 | 4.48 to 4.62 | 1.79 | 0.20 | 0.957 | O 53% |
| 56 | 4.57 to 4.71 | 1.84 | 0.19 | 0.956 | O 56% |
| 57 | 4.64 to 4.78 | 1.82 | 0.16 | 0.954 | O 58% |
| 58 | 4.73 to 4.85 | 1.76 | 0.20 | 0.953 | O 58% |
| 59 | 4.77 to 4.93 | 1.72 | 0.16 | 0.951 | O 60% |
| 60 | 4.88 to 5.01 | 1.66 | 0.14 | 0.949 | O 62% |
| 61 | 4.96 to 5.10 | 1.70 | 0.16 | 0.948 | O 62% |
| 62 | 5.01 to 5.19 | 1.64 | 0.15 | 0.946 | O 62% |
| 63 | 5.11 to 5.28 | 1.60 | 0.12 | 0.945 | O 61% |
| 64 | 5.19 to 5.34 | 1.57 | 0.16 | 0.943 | O 63% |
| 65 | 5.26 to 5.43 | 1.57 | 0.14 | 0.941 | O 64% |
| 66 | 5.32 to 5.51 | 1.52 | 0.12 | 0.940 | O 65% |
| 67 | 5.42 to 5.58 | 1.49 | 0.14 | 0.938 | O 65% |
| 68 | 5.48 to 5.70 | 1.40 | 0.16 | 0.936 | O 68% |
| 69 | 5.57 to 5.73 | 1.36 | 0.17 | 0.934 | O 69% |
| 70 | 5.67 to 5.82 | 1.36 | 0.17 | 0.933 | O 70% |
| 71 | 5.75 to 5.89 | 1.30 | 0.18 | 0.931 | O 72% |
| 72 | 5.78 to 5.96 | 1.28 | 0.21 | 0.929 | O 72% |
| 73 | 5.85 to 6.03 | 1.23 | 0.19 | 0.928 | O 73% |
| 74 | 5.91 to 6.10 | 1.22 | 0.16 | 0.926 | O 74% |
| 75 | 6.04 to 6.17 | 1.21 | 0.20 | 0.924 | O 71% |
| 76 | 6.11 to 6.27 | 1.31 | 0.20 | 0.922 | O 73% |
| 77 | 6.19 to 6.33 | 1.35 | 0.15 | 0.920 | O 74% |
| 78 | 6.27 to 6.44 | 1.33 | 0.14 | 0.918 | O 72% |
| 79 | 6.35 to 6.53 | 1.33 | 0.15 | 0.916 | O 72% |
| 80 | 6.43 to 6.61 | 1.29 | 0.14 | 0.913 | O 72% |
| 81 | 6.54 to 6.74 | 1.32 | 0.13 | 0.911 | O 74% |
| 82 | 6.65 to 6.86 | 1.34 | 0.13 | 0.908 | O 76% |
| 83 | 6.75 to 6.91 | 1.32 | 0.12 | 0.906 | O 75% |
| 84 | 6.85 to 7.05 | 1.28 | 0.11 | 0.904 | O 74% |
| 85 | 6.92 to 7.10 | 1.24 | 0.13 | 0.901 | O 75% |
| 86 | 7.04 to 7.18 | 1.25 | 0.13 | 0.899 | O 75% |
| 87 | 7.10 to 7.28 | 1.24 | 0.12 | 0.897 | O 75% |
| 88 | 7.18 to 7.33 | 1.23 | 0.14 | 0.895 | O 77% |
| 89 | 7.28 to 7.43 | 1.18 | 0.13 | 0.892 | O 75% |
| 90 | 7.34 to 7.53 | 1.25 | 0.13 | 0.890 | O 75% |
| 91 | 7.45 to 7.62 | 1.20 | 0.12 | 0.887 | O 75% |
| 92 | 7.53 to 7.75 | 1.18 | 0.16 | 0.884 | O 73% |
| 93 | 7.68 to 7.83 | 1.17 | 0.11 | 0.881 | O 73% |
| 94 | 7.72 to 7.92 | 1.16 | 0.11 | 0.879 | O 72% |
| 95 | 7.80 to 8.01 | 1.11 | 0.14 | 0.876 | O 73% |
| 96 | 7.97 to 8.15 | 1.01 | 0.11 | 0.872 | O 73% |
| 97 | 8.07 to 8.26 | 0.96 | 0.10 | 0.869 | O 75% |
| 98 | 8.14 to 8.38 | 0.97 | 0.08 | 0.866 | O 74% |
| 99 | 8.26 to 8.50 | 0.91 | 0.10 | 0.863 | O 75% |
| 100 | 8.35 to 8.59 | 0.91 | 0.11 | 0.860 | O 79% |
| 101 | 8.47 to 8.72 | 0.87 | 0.11 | 0.856 | O 78% |
| 102 | 8.57 to 8.85 | 0.90 | 0.15 | 0.853 | O 78% |
| 103 | 8.79 to 8.98 | 0.76 | 0.06 | 0.848 | O 79% |
| 104 | 8.92 to 9.11 | 0.76 | 0.06 | 0.843 | O 77% |
| 105 | 9.00 to 9.22 | 0.76 | 0.07 | 0.839 | O 73% |
| 106 | 9.24 to 9.39 | 0.70 | 0.08 | 0.834 | O 74% |
| 107 | 9.33 to 9.52 | 0.65 | 0.09 | 0.830 | O 78% |
| 108 | 9.45 to 9.63 | 0.64 | 0.09 | 0.826 | O 78% |
| 109 | 9.60 to 9.82 | 0.65 | 0.08 | 0.822 | O 78% |
| 110 | 9.70 to 9.92 | 0.65 | 0.08 | 0.818 | O 80% |
| 111 | 9.82 to 10.01 | 0.71 | 0.08 | 0.814 | O 83% |
| 112 | 9.94 to 10.14 | 0.75 | 0.08 | 0.810 | O 84% |
| 113 | 10.11 to 10.29 | 0.78 | 0.12 | 0.805 | O 82% |
| 114 | 10.23 to 10.45 | 0.53 | 0.11 | 0.800 | O 77% |
| 115 | 10.36 to 10.60 | 0.59 | 0.08 | 0.795 | O 80% |
| 116 | 10.52 to 10.75 | 0.61 | 0.09 | 0.790 | O 80% |
| 117 | 10.64 to 10.86 | 0.59 | 0.07 | 0.786 | O 81% |
| 118 | 10.79 to 10.96 | 0.52 | 0.07 | 0.782 | O 80% |
| 119 | 10.91 to 11.06 | 0.47 | 0.07 | 0.777 | O 80% |
| 120 | 11.03 to 11.18 | 0.43 | 0.08 | 0.774 | O 81% |
| 121 | 11.12 to 11.25 | 0.44 | 0.09 | 0.771 | O 83% |
| 122 | 11.22 to 11.43 | 0.45 | 0.07 | 0.766 | O 84% |
| 123 | 11.35 to 11.55 | 0.48 | 0.08 | 0.762 | O 84% |
| 124 | 11.48 to 11.65 | 0.47 | 0.07 | 0.758 | O 84% |
| 125 | 11.61 to 11.76 | 0.49 | 0.06 | 0.753 | O 84% |
| 126 | 11.69 to 11.84 | 0.51 | 0.07 | 0.750 | O 84% |
| 127 | 11.78 to 11.97 | 0.56 | 0.07 | 0.747 | O 85% |
| 128 | 11.93 to 12.08 | 0.60 | 0.08 | 0.742 | O 84% |
| 129 | 12.04 to 12.22 | 0.67 | 0.08 | 0.737 | O 86% |
| 130 | 12.24 to 12.49 | 0.58 | 0.07 | 0.729 | O 84% |
| 131 | 12.41 to 12.61 | 0.59 | 0.04 | 0.725 | O 84% |
| 132 | 12.56 to 12.73 | 0.53 | 0.05 | 0.719 | O 83% |
| 133 | 12.74 to 12.96 | 0.57 | 0.07 | 0.711 | O 79% |
| 134 | 12.95 to 13.17 | 0.60 | 0.06 | 0.704 | O 78% |
| 135 | 14.21 to 14.39 | 0.75 | 0.19 | 0.657 | O 71% |
| 136 | 14.36 to 14.57 | 0.44 | 0.14 | 0.653 | O 74% |
| 137 | 14.50 to 14.73 | 0.31 | 0.07 | 0.646 | O 74% |
| 138 | 14.75 to 14.85 | 0.33 | 0.06 | 0.640 | O 75% |
| 139 | 14.91 to 15.02 | 0.31 | 0.07 | 0.634 | O 80% |
| 140 | 15.09 to 15.21 | 0.21 | 0.07 | 0.627 | O 74% |
| 141 | 15.21 to 15.32 | 0.42 | 0.03 | 0.622 | O 77% |
| 142 | 15.39 to 15.56 | 0.29 | 0.06 | 0.616 | O 70% |
| 143 | 15.46 to 15.89 | 0.82 | 0.21 | 0.607 | O 84% |
| 144 | 15.77 to 16.07 | 0.55 | 0.14 | 0.599 | O 72% |
| 145 | 16.04 to 16.23 | 0.50 | 0.22 | 0.591 | O 71% |
| 146 | 16.19 to 16.34 | 0.88 | 0.10 | 0.585 | O 78% |
| 147 | 16.30 to 16.85 | 1.09 | 0.26 | 0.575 | O 86% |
| 148 | 16.85 to 17.74 | 0.77 | 0.11 | 0.545 | O 90% |
| 149 | 17.99 to 18.50 | 0.51 | 0.15 | 0.513 | O 87% |
| 150 | 18.48 to 19.03 | 0.66 | 0.11 | 0.495 | O 90% |
| 151 | 19.04 to 19.34 | 0.48 | 0.17 | 0.481 | O 91% |
| 152 | 19.35 to 19.68 | 0.19 | 0.14 | 0.470 | O 90% |
| 153 | 19.77 to 19.92 | 0.29 | 0.07 | 0.458 | O 87% |
| 154 | 20.00 to 20.45 | 0.39 | 0.06 | 0.447 | O 88% |
| 155 | 20.61 to 20.79 | 0.56 | 0.10 | 0.432 | O 86% |
| 156 | 20.79 to 21.14 | 0.34 | 0.09 | 0.423 | O 86% |
| 157 | 21.14 to 21.61 | 0.34 | 0.09 | 0.409 | O 83% |
| 158 | 21.57 to 22.00 | 0.53 | 0.08 | 0.398 | O 84% |
| 159 | 21.85 to 22.45 | 0.57 | 0.07 | 0.388 | O 82% |
| 160 | 22.60 to 22.83 | 0.53 | 0.02 | 0.369 | O 87% |
| 161 | 22.81 to 23.29 | 0.54 | 0.08 | 0.359 | O 81% |
| 162 | 23.02 to 23.54 | 0.59 | 0.07 | 0.350 | O 83% |
| 163 | 23.51 to 23.67 | 0.50 | 0.07 | 0.343 | O 86% |
| 164 | 23.86 to 24.31 | 0.52 | 0.03 | 0.331 | O 85% |
| 165 | 24.40 to 24.50 | 0.41 | 0.03 | 0.319 | O 85% |
| 166 | 24.50 to 24.63 | 0.38 | 0.04 | 0.316 | O 86% |
| 167 | 24.57 to 24.84 | 0.40 | 0.05 | 0.313 | O 82% |
| 168 | 24.75 to 25.10 | 0.28 | 0.03 | 0.306 | O 80% |
| 169 | 25.04 to 25.32 | 0.24 | 0.03 | 0.301 | O 85% |
| 170 | 25.60 to 25.70 | 0.57 | 0.01 | 0.288 | O 88% |
| 171 | 25.74 to 25.83 | 0.60 | 0.01 | 0.284 | O 94% |
| 172 | 25.92 to 25.98 | 0.32 | 0.01 | 0.280 | O 96% |
| 173 | 26.09 to 26.27 | 0.49 | 0.02 | 0.275 | O 77% |
| 174 | 26.55 to 26.74 | 0.34 | 0.02 | 0.264 | O 72% |
| 175 | 26.92 to 27.23 | 0.40 | 0.01 | 0.255 | O 63% |
| 176 | 28.22 to 28.36 | 0.46 | 0.12 | 0.226 | O 66% |
| 177 | 28.36 to 28.54 | 0.63 | 0.10 | 0.225 | O 88% |
| 178 | 29.43 to 29.59 | 0.48 | 0.02 | 0.202 | O 54% |
| 179 | 29.70 to 29.90 | 0.49 | 0.04 | 0.196 | O 55% |
| 180 | 29.89 to 30.26 | 0.44 | 0.03 | 0.193 | O 54% |

#### Expansion to first order

Warming at a fixed cell builds up a thermal pressure, positive in compression, whose slope with temperature is Σ c·γᵢ/V over the modes, where c is a mode's heat capacity. Letting the cell yield turns that into α = S·Σ c·γ/V. At 300 K, Cv = 2.3541 k per atom and V = 14.594 Å³ per atom, so Cv/V = 2.2271 MPa/K.

| Direction | γ, weighted by heat capacity | Thermal pressure's slope (MPa/K) | α (10⁻⁶/K) |
| --- | --- | --- | --- |
| xx | 1.341 | 2.988 | 12.56 |
| yy | 1.528 | 3.404 | 12.27 |
| zz | 1.365 | 3.041 | 12.81 |
| yz | −0.047 | −0.105 | −4.53 |
| xz | 0.063 | 0.141 | −0.86 |
| xy | −0.019 | −0.043 | 1.02 |

The first three add up to a volume coefficient of 37.6×10⁻⁶/K, and the shears are engineering strains. The tensor's principal values are 10.3, 12.4, 15.0×10⁻⁶/K. Zero-point motion alone swells the static cell by 0.62% in volume. The heat capacity at constant pressure adds T·V·α·C·α, which is 0.0376 k per atom at 300 K.

| T (K) | γ = αBV/Cv | α along a (10⁻⁶/K) | along b | along c | α volume | Volume over the static one (%) | Cp (J/(K mol of atoms)) |
| --- | --- | --- | --- | --- | --- | --- | --- |
| 30 | 2.528 | 2.12 | 2.52 | 2.44 | 7.24 | 0.631 | 2.081 |
| 40 | 2.326 | 3.46 | 3.79 | 3.66 | 11.14 | 0.640 | 3.483 |
| 50 | 2.196 | 4.68 | 4.93 | 4.71 | 14.64 | 0.653 | 4.849 |
| 75 | 1.979 | 7.05 | 7.11 | 6.65 | 21.39 | 0.699 | 7.874 |
| 100 | 1.831 | 8.64 | 8.56 | 7.92 | 25.96 | 0.758 | 10.343 |
| 125 | 1.723 | 9.74 | 9.58 | 8.79 | 29.12 | 0.827 | 12.355 |
| 150 | 1.641 | 10.51 | 10.32 | 9.45 | 31.41 | 0.903 | 14.012 |
| 200 | 1.525 | 11.53 | 11.34 | 10.36 | 34.44 | 1.068 | 16.579 |
| 250 | 1.449 | 12.15 | 12.02 | 10.98 | 36.35 | 1.246 | 18.464 |
| 300 | 1.397 | 12.56 | 12.49 | 11.42 | 37.64 | 1.431 | 19.886 |
| 350 | 1.360 | 12.85 | 12.83 | 11.74 | 38.56 | 1.621 | 20.975 |
| 400 | 1.333 | 13.06 | 13.08 | 11.97 | 39.23 | 1.816 | 21.822 |
| 450 | 1.313 | 13.22 | 13.27 | 12.15 | 39.73 | 2.013 | 22.492 |
| 500 | 1.298 | 13.34 | 13.41 | 12.29 | 40.11 | 2.213 | 23.031 |
| 600 | 1.278 | 13.51 | 13.61 | 12.49 | 40.65 | 2.617 | 23.838 |
| 700 | 1.265 | 13.62 | 13.74 | 12.61 | 41.00 | 3.025 | 24.415 |
| 800 | 1.256 | 13.70 | 13.83 | 12.70 | 41.24 | 3.437 | 24.853 |
| 900 | 1.250 | 13.75 | 13.89 | 12.76 | 41.41 | 3.850 | 25.203 |
| 1000 | 1.245 | 13.79 | 13.94 | 12.81 | 41.53 | 4.265 | 25.495 |

Under 30 K the mesh is too coarse for the few modes that count.

#### The quasi-harmonic approximation over volume

At each of these volumes the cell's shape and the atoms were relaxed in the static potential, and the phonons were calculated again. Energies are in meV per atom, the static one being measured from the static minimum.

| Change (%) | Volume (Å³/atom) | Static energy | Static pressure (GPa) | Lowest mode (THz) | Mean (THz) | Phonons' free energy at 0 K | 300 K | 600 K | 900 K | In the fit |
| --- | --- | --- | --- | --- | --- | --- | --- | --- | --- | --- |
| −3.5 | 14.083 | 4.92 | 3.180 | 0.31 | 10.267 | 63.69 | 28.30 | −69.28 | −203.74 | yes |
| −2.0 | 14.302 | 1.57 | 1.748 | 0.30 | 10.146 | 62.94 | 26.61 | −72.37 | −208.29 | yes |
| −1.0 | 14.448 | 0.38 | 0.851 | 0.30 | 10.068 | 62.46 | 25.54 | −74.32 | −211.15 | yes |
| 0.0 | 14.594 | 0.00 | 0.000 | 0.29 | 9.991 | 61.98 | 24.45 | −76.32 | −214.09 | yes |
| 1.0 | 14.740 | 0.37 | −0.802 | 0.29 | 9.918 | 61.52 | 23.40 | −78.23 | −216.90 | yes |
| 2.0 | 14.886 | 1.45 | −1.555 | 0.28 | 9.847 | 61.09 | 22.39 | −80.08 | −219.62 | yes |
| 3.5 | 15.105 | 4.28 | −2.569 | 0.26 | 9.748 | 60.47 | 20.86 | −82.91 | −223.79 | yes |
| 5.0 | 15.323 | 8.41 | −3.453 | 0.26 | 9.667 | 59.97 | 19.73 | −84.95 | −226.80 | yes |
| 7.0 | 15.615 | 15.65 | −4.469 | 0.24 | 9.564 | 59.33 | 18.14 | −87.89 | −231.12 | yes |
| 9.5 | 15.980 | 27.17 | −5.597 | 0.22 | 9.444 | 58.59 | 16.19 | −91.50 | −236.44 | yes |

The static energy is fitted by a third-order Birch–Murnaghan curve, which gives the calculated pressures within 0.08 GPa, and the phonons' free energy by a parabola, which misses it at 300 K by at most 0.141 meV per atom. Their sum F is least at the equilibrium volume. There B = V·∂²F/∂V², α = (∂s/∂V)/B with s the entropy, and Cp = Cv + T·V·B·α².

| T (K) | Volume (Å³/atom) | B (GPa) | α volume (10⁻⁶/K) | The same to first order | Cp (J/(K mol of atoms)) |
| --- | --- | --- | --- | --- | --- |
| 0 | 14.6787 | 81.5 | 0.0 | 0.0 | 0.000 |
| 50 | 14.6829 | 81.3 | 14.4 | 14.6 | 4.924 |
| 75 | 14.6896 | 81.1 | 20.9 | 21.4 | 7.952 |
| 100 | 14.6981 | 81.0 | 25.3 | 26.0 | 10.417 |
| 125 | 14.7076 | 80.8 | 28.3 | 29.1 | 12.422 |
| 150 | 14.7185 | 80.6 | 30.4 | 31.4 | 14.074 |
| 200 | 14.7422 | 80.2 | 33.3 | 34.4 | 16.629 |
| 250 | 14.7674 | 79.9 | 35.0 | 36.3 | 18.503 |
| 300 | 14.7939 | 79.5 | 36.2 | 37.6 | 19.912 |
| 350 | 14.8210 | 79.2 | 37.0 | 38.6 | 20.988 |
| 400 | 14.8485 | 78.8 | 37.5 | 39.2 | 21.820 |
| 450 | 14.8765 | 78.5 | 37.9 | 39.7 | 22.474 |
| 500 | 14.9049 | 78.2 | 38.1 | 40.1 | 22.996 |
| 600 | 14.9618 | 77.6 | 38.3 | 40.7 | 23.766 |
| 700 | 15.0192 | 77.0 | 38.3 | 41.0 | 24.301 |
| 800 | 15.0766 | 76.6 | 38.1 | 41.2 | 24.693 |
| 900 | 15.1345 | 76.1 | 37.9 | 41.4 | 24.993 |
| 1000 | 15.1914 | 75.7 | 37.6 | 41.5 | 25.231 |

#### Error bars

The first-order calculation was repeated with a supercell of 1140 atoms, a mesh of 4×4×6 and strains of ±1.0%. Its lowest mode is 0.42 THz. At 300 K the two runs give the following.

| Run | α along a (10⁻⁶/K) | along b | along c | α volume | γ = αBV/Cv | Static B (GPa) | Cp (J/(K mol of atoms)) | Entropy (J/(K mol of atoms)) |
| --- | --- | --- | --- | --- | --- | --- | --- | --- |
| Main | 12.56 | 12.49 | 11.42 | 37.64 | 1.40 | 82.64 | 19.89 | 24.28 |
| Repeated | 12.99 | 12.53 | 11.46 | 37.78 | 1.40 | 82.66 | 19.89 | 24.29 |

The fit over volume was repeated without an outer volume.

| Fit | B (GPa) | α volume (10⁻⁶/K) |
| --- | --- | --- |
| All volumes | 79.51 | 36.19 |
| Without the smallest | 80.22 | 36.04 |
| Without the largest | 80.06 | 35.86 |

| Value | Source | Arithmetic | Change |
| --- | --- | --- | --- |
| Volume expansion, first order (10⁻⁶/K) | supercell, mesh and strain | 37.78 − 37.64 | 0.14 |
| Volume expansion, first order (10⁻⁶/K) | the two theories | 36.19 − 37.64 | −1.45 |
| Volume expansion, quasi-harmonic over volume (10⁻⁶/K) | the two theories | 37.64 − 36.19 | 1.45 |
| Volume expansion, quasi-harmonic over volume (10⁻⁶/K) | the fit's range | 35.86 − 36.19 | −0.33 |
| Grüneisen parameter, αBV/Cv | supercell, mesh and strain | 1.40 − 1.40 | 0.00 |
| Grüneisen parameter, αBV/Cv | the two theories | −1.45 × 0.0371, which is BV/Cv in 10⁶ K | −0.05 |
| Cp (J/(K mol of atoms)) | supercell, mesh and strain | 19.89 − 19.89 | 0.00 |
| Cp (J/(K mol of atoms)) | the expansion's bar | 2 × 1.46/37.64 × 0.31, which is Cp − Cv | 0.02 |
| Vibrational entropy (J/(K mol of atoms)) | supercell, mesh and strain | 24.29 − 24.28 | 0.01 |
| Static bulk modulus (GPa) | supercell, mesh and strain | 82.66 − 82.64 | 0.02 |
| Bulk modulus, quasi-harmonic over volume (GPa) | the fit's range | 80.22 − 79.51 | 0.71 |

A value's bar is the root of the sum of the squares of its changes, and at least one in the last place that is printed.

### The polymorph's values

| At 300 K | Value | Error bar | The bar covers | Spread among orderings |
| --- | --- | --- | --- | --- |
| Volume expansion, first order (10⁻⁶/K) | 41.7 | ±4.4 | supercell, mesh and strain; the two theories | 1.3 |
| Volume expansion, quasi-harmonic over volume (10⁻⁶/K) | 37.8 | ±3.9 | the two theories; the fit's range | 0.5 |
| Grüneisen parameter, αBV/Cv | 1.49 | ±0.15 | supercell, mesh and strain; the two theories | 0.03 |
| Cp (J/(K mol of atoms)) | 19.94 | ±0.08 | supercell, mesh and strain; the expansion's bar | 0.02 |
| Vibrational entropy (J/(K mol of atoms)) | 24.27 | ±0.01 | supercell, mesh and strain | 0.00 |
| Static bulk modulus (GPa) | 79.9 | ±0.2 | supercell, mesh and strain | 0.9 |
| Bulk modulus, quasi-harmonic over volume (GPa) | 76.9 | ±1.2 | the fit's range | 0.8 |
| Cp (J/(g K)) | 0.372 | ±0.001 | supercell, mesh and strain; the expansion's bar | 0.000 |
| Debye temperature of the hot limit, from the mean square frequency (K) | 780 | not calculated | nothing | 0 |

The linear expansion of ordering F3-1 at 300 K, to first order and in 10⁻⁶/K, is:

| Run | Along a | Along b | Along c | Least principal value | Middle | Greatest |
| --- | --- | --- | --- | --- | --- | --- |
| Main | 14.6 | 10.5 | 12.3 | 9.5 | 12.7 | 19.9 |
| Repeated with other settings | 13.1 | 10.8 | 10.5 | 8.6 | 12.6 | 18.7 |

As a test, six supercells were drawn from the harmonic phonons' own distribution of displacements, with zero-point motion. This is the rms force that the harmonic constants miss in them, as a share of the whole, at the first of 100, 300 and 600 K where it passes 40%. The test's supercell is smaller than the phonons', and has harmonic constants of its own. A large share need not shift an element's mean frequency much.

| T (K) | All atoms of ordering F3-1 | O | Si | Ti | Ge | Zr | Ba | Pb |
| --- | --- | --- | --- | --- | --- | --- | --- | --- |
| 600 | 39% | 42% | 30% | 29% | 31% | 35% | 46% | 43% |

| T (K) | All atoms of ordering F3-2 | O | Si | Ti | Ge | Zr | Ba | Pb |
| --- | --- | --- | --- | --- | --- | --- | --- | --- |
| 600 | 38% | 41% | 30% | 30% | 28% | 31% | 44% | 40% |

Each error bar is the weighted mean of the orderings' own. No bar covers anharmonicity beyond the quasi-harmonic level or the functional's error. For Ba in ordering F3-1 46% of the rms force isn't harmonic at 600 K, so that element's motion is rough from there. For Ba in ordering F3-2 44% of the rms force isn't harmonic at 600 K, so that element's motion is rough from there. No separate long-range electric term is added to the phonons, so the splitting of longitudinal from transverse optical modes is missing at Γ and rough near it. Values above room temperature assume that the phase survives.

## Powder patterns and thermal motion of polymorph F3

DFT here is VASP in r²SCAN+rVV10.

The phonons here are calculated in the learned interatomic potential that was used for the structure search.

A powder pattern is how a laboratory would recognise the phase. The lines' places follow from the cell by Bragg's law, λ = 2d sin θ, and their strengths from the structure factor F = Σ f·exp(−2π² g·U·g)·exp(2πi g·r), summed over the atoms. Here g is the reciprocal vector of length 1/d, r an atom's place, U its tensor of mean square displacements, and f its scattering strength. For X-rays f starts at the atomic number and falls with sin θ/λ, and for neutrons it's a fixed length, which doesn't grow with the atomic number. Both come from standard tables for neutral, natural atoms. The wavelength is set to λ = 1.5406 Å (copper Kα₁) throughout.

Polymorph F3 is an ensemble of orderings. Patterns were simulated for ordering F3-1 (P1, 60 atoms) and ordering F3-2 (P1, 60 atoms), which stand for 89% and 9% of its weight at 300 K, each for itself and for any uncalculated orderings that are assigned to it. The drawn pattern is their sum with those weights. Each is a periodic ordering, so disorder within a crystal isn't included.

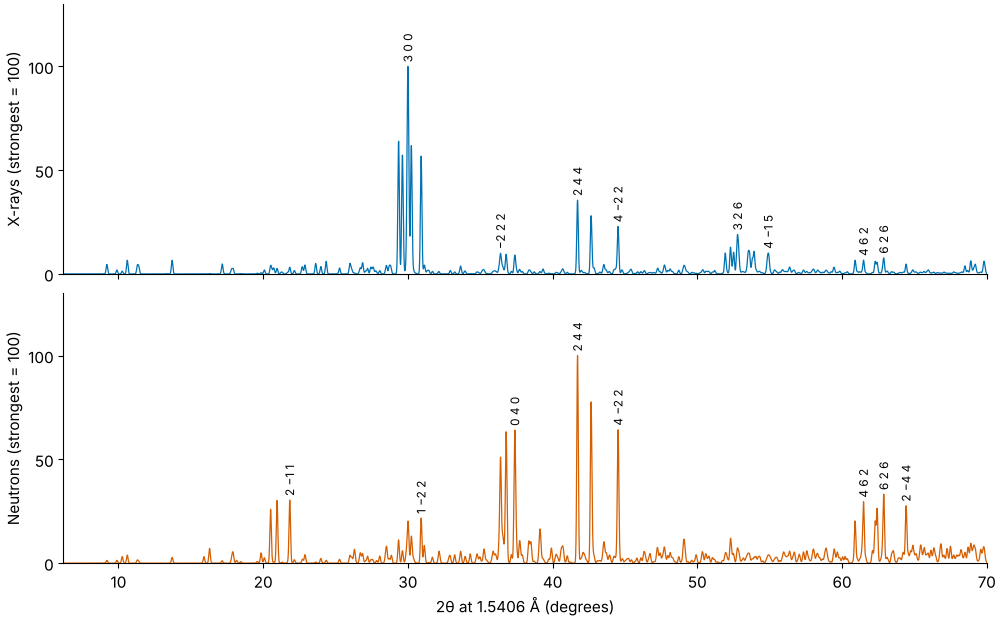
The calculated powder pattern of ordering F3-1 and ordering F3-2, added by their weights as separate crystallites, for X-rays (top) and neutrons (bottom). Lines are given a full width of 0.12°, and some strong peaks are labelled, in the conventional cell of ordering F3-1, by the reflection that adds the most at their top.

### Ordering F3-1

DFT's static cell, in P1, has a = 10.153, b = 10.357 and c = 10.367 Å, with α = 67.5°, β = 61.1° and γ = 78.1°. The thermal strain comes from the learned potential's phonons in twelve strained cells. To first order it is the elastic compliance times Σ E·γ/V, where E is a mode's energy with its zero-point part, γ its Grüneisen tensor and V the volume. At 300 K that gives 0.53%, 0.43% and 0.48% along a, b and c. The cell then has a = 10.207, b = 10.402 and c = 10.417 Å, with α = 67.5°, β = 61.2° and γ = 78.1°, which is 1.6% larger in volume. The fractional coordinates are left as DFT's.

#### Thermal motion

An atom of mass m has U = Σ E·e·e*/(m·ω²), averaged over the mesh's wave vectors and summed over the branches, where E is a mode's energy with its zero-point part and e the atom's part of its eigenvector. These come from the learned potential's harmonic phonons, on a mesh of 6×6×6. A finite mesh misses a little of the longest waves' motion. At 300 K the distinct sites have the following, in Å², with B = 8π²U for the mean.

| Element and Wyckoff letter | x | y | z | Least U | Middle | Greatest | Mean U | B |
| --- | --- | --- | --- | --- | --- | --- | --- | --- |
| O a | 0.9834 | 0.6086 | 0.6194 | 0.0055 | 0.0101 | 0.0246 | 0.0134 | 1.06 |
| O a | 0.3122 | 0.8685 | 0.2215 | 0.0043 | 0.0110 | 0.0145 | 0.0099 | 0.79 |
| O a | 0.1545 | 0.6255 | 0.8005 | 0.0056 | 0.0123 | 0.0139 | 0.0106 | 0.84 |
| O a | 0.1571 | 0.8865 | 0.0378 | 0.0039 | 0.0122 | 0.0152 | 0.0104 | 0.82 |
| O a | 0.1194 | 0.6353 | 0.3027 | 0.0050 | 0.0103 | 0.0112 | 0.0088 | 0.70 |
| O a | 0.4919 | 0.8535 | 0.8961 | 0.0045 | 0.0120 | 0.0132 | 0.0099 | 0.78 |
| O a | 0.6619 | 0.6297 | 0.3037 | 0.0055 | 0.0143 | 0.0253 | 0.0150 | 1.19 |
| O a | 0.9775 | 0.8796 | 0.8985 | 0.0040 | 0.0148 | 0.0237 | 0.0142 | 1.12 |
| O a | 0.9207 | 0.4051 | 0.4239 | 0.0053 | 0.0070 | 0.0131 | 0.0085 | 0.67 |
| O a | 0.6996 | 0.8707 | 0.6070 | 0.0060 | 0.0100 | 0.0467 | 0.0209 | 1.65 |
| O a | 0.7872 | 0.6334 | 0.9658 | 0.0049 | 0.0166 | 0.0249 | 0.0155 | 1.22 |
| O a | 0.2002 | 0.8933 | 0.4995 | 0.0056 | 0.0113 | 0.0170 | 0.0113 | 0.89 |
| O a | 0.3061 | 0.6183 | 0.9752 | 0.0043 | 0.0115 | 0.0173 | 0.0110 | 0.87 |
| O a | 0.5049 | 0.0828 | 0.6656 | 0.0069 | 0.0112 | 0.0277 | 0.0153 | 1.21 |
| O a | 0.4500 | 0.6027 | 0.1717 | 0.0039 | 0.0153 | 0.0246 | 0.0146 | 1.15 |
| O a | 0.5201 | 0.8143 | 0.4737 | 0.0051 | 0.0149 | 0.0332 | 0.0177 | 1.40 |
| O a | 0.8008 | 0.6344 | 0.4854 | 0.0048 | 0.0098 | 0.0135 | 0.0094 | 0.74 |
| O a | 0.8177 | 0.8702 | 0.2274 | 0.0048 | 0.0108 | 0.0151 | 0.0103 | 0.81 |
| O a | 0.9958 | 0.1322 | 0.1143 | 0.0040 | 0.0113 | 0.0144 | 0.0099 | 0.78 |
| O a | 0.4631 | 0.5333 | 0.7091 | 0.0062 | 0.0097 | 0.0175 | 0.0111 | 0.88 |
| O a | 0.1679 | 0.1054 | 0.2696 | 0.0052 | 0.0113 | 0.0141 | 0.0102 | 0.81 |
| O a | 0.1432 | 0.3819 | 0.5279 | 0.0045 | 0.0135 | 0.0165 | 0.0115 | 0.91 |
| O a | 0.1230 | 0.1416 | 0.7916 | 0.0044 | 0.0137 | 0.0143 | 0.0108 | 0.85 |
| O a | 0.5256 | 0.3499 | 0.3784 | 0.0055 | 0.0134 | 0.0190 | 0.0126 | 1.00 |
| O a | 0.7238 | 0.0161 | 0.7625 | 0.0062 | 0.0101 | 0.0798 | 0.0320 | 2.53 |
| O a | 0.0540 | 0.3525 | 0.3135 | 0.0053 | 0.0067 | 0.0152 | 0.0091 | 0.72 |
| O a | 0.7905 | 0.1267 | 0.9769 | 0.0043 | 0.0132 | 0.0196 | 0.0124 | 0.98 |
| O a | 0.8741 | 0.3869 | 0.1657 | 0.0047 | 0.0097 | 0.0123 | 0.0089 | 0.70 |
| O a | 0.8514 | 0.1448 | 0.4171 | 0.0071 | 0.0110 | 0.0137 | 0.0106 | 0.83 |
| O a | 0.2006 | 0.3676 | 0.0089 | 0.0062 | 0.0086 | 0.0126 | 0.0091 | 0.72 |
| O a | 0.3173 | 0.1463 | 0.4974 | 0.0051 | 0.0101 | 0.0114 | 0.0089 | 0.70 |
| O a | 0.6574 | 0.3602 | 0.0317 | 0.0058 | 0.0155 | 0.0212 | 0.0142 | 1.12 |
| O a | 0.3139 | 0.3479 | 0.6833 | 0.0053 | 0.0100 | 0.0106 | 0.0086 | 0.68 |
| O a | 0.5473 | 0.2437 | 0.9162 | 0.0048 | 0.0172 | 0.0438 | 0.0220 | 1.73 |
| O a | 0.4456 | 0.0492 | 0.2409 | 0.0055 | 0.0094 | 0.0141 | 0.0096 | 0.76 |
| O a | 0.8178 | 0.3602 | 0.7376 | 0.0077 | 0.0125 | 0.0147 | 0.0116 | 0.92 |
| Si a | 0.6133 | 0.9610 | 0.7237 | 0.0047 | 0.0059 | 0.0073 | 0.0060 | 0.47 |
| Si a | 0.2858 | 0.9817 | 0.3140 | 0.0043 | 0.0050 | 0.0051 | 0.0048 | 0.38 |
| Si a | 0.6990 | 0.2689 | 0.9145 | 0.0040 | 0.0053 | 0.0070 | 0.0054 | 0.43 |
| Ti a | 0.9963 | 0.5190 | 0.4965 | 0.0041 | 0.0049 | 0.0064 | 0.0051 | 0.40 |
| Ti a | 0.9869 | 0.2367 | 0.2349 | 0.0037 | 0.0045 | 0.0069 | 0.0050 | 0.40 |
| Ge a | 0.6905 | 0.7337 | 0.3903 | 0.0043 | 0.0049 | 0.0050 | 0.0048 | 0.38 |
| Ge a | 0.2622 | 0.2556 | 0.6070 | 0.0042 | 0.0045 | 0.0059 | 0.0049 | 0.38 |
| Ge a | 0.2886 | 0.5235 | 0.8675 | 0.0041 | 0.0049 | 0.0054 | 0.0048 | 0.38 |
| Zr a | 0.3107 | 0.7403 | 0.0993 | 0.0034 | 0.0040 | 0.0049 | 0.0041 | 0.32 |
| Zr a | 0.9788 | 0.0059 | 0.0036 | 0.0034 | 0.0037 | 0.0045 | 0.0038 | 0.30 |
| Ba a | 0.3395 | 0.6215 | 0.4840 | 0.0074 | 0.0108 | 0.0115 | 0.0099 | 0.78 |
| Ba a | 0.9736 | 0.8772 | 0.3828 | 0.0066 | 0.0068 | 0.0081 | 0.0072 | 0.57 |
| Ba a | 0.9829 | 0.6161 | 0.1321 | 0.0065 | 0.0078 | 0.0083 | 0.0075 | 0.59 |
| Ba a | 0.6336 | 0.8969 | 0.0618 | 0.0062 | 0.0079 | 0.0127 | 0.0089 | 0.70 |
| Ba a | 0.6433 | 0.6113 | 0.7877 | 0.0070 | 0.0077 | 0.0080 | 0.0076 | 0.60 |
| Ba a | 0.3044 | 0.8880 | 0.7055 | 0.0076 | 0.0085 | 0.0096 | 0.0086 | 0.68 |
| Ba a | 0.3179 | 0.1315 | 0.9476 | 0.0059 | 0.0071 | 0.0078 | 0.0069 | 0.55 |
| Ba a | 0.9951 | 0.3931 | 0.8700 | 0.0063 | 0.0071 | 0.0077 | 0.0070 | 0.55 |
| Ba a | 0.9812 | 0.1457 | 0.6023 | 0.0064 | 0.0073 | 0.0142 | 0.0093 | 0.73 |
| Ba a | 0.6265 | 0.3333 | 0.5875 | 0.0066 | 0.0088 | 0.0145 | 0.0100 | 0.79 |
| Ba a | 0.6223 | 0.0948 | 0.3516 | 0.0066 | 0.0081 | 0.0124 | 0.0090 | 0.71 |
| Ba a | 0.3495 | 0.3274 | 0.2064 | 0.0064 | 0.0084 | 0.0133 | 0.0094 | 0.74 |
| Pb a | 0.9561 | 0.7806 | 0.7492 | 0.0053 | 0.0058 | 0.0122 | 0.0078 | 0.61 |
| Pb a | 0.6557 | 0.4901 | 0.1746 | 0.0039 | 0.0041 | 0.0056 | 0.0046 | 0.36 |

| T (K) | Mean U of O | Mean U of Si | Mean U of Ti | Mean U of Ge | Mean U of Zr | Mean U of Ba | Mean U of Pb |
| --- | --- | --- | --- | --- | --- | --- | --- |
| 0 | 0.0040 | 0.0017 | 0.0015 | 0.0012 | 0.0010 | 0.0014 | 0.0009 |
| 100 | 0.0057 | 0.0025 | 0.0022 | 0.0020 | 0.0016 | 0.0031 | 0.0022 |
| 200 | 0.0089 | 0.0039 | 0.0036 | 0.0033 | 0.0028 | 0.0057 | 0.0042 |
| 300 | 0.0125 | 0.0054 | 0.0051 | 0.0048 | 0.0040 | 0.0084 | 0.0062 |
| 400 | 0.0162 | 0.0070 | 0.0066 | 0.0063 | 0.0052 | 0.0112 | 0.0082 |
| 600 | 0.0238 | 0.0102 | 0.0098 | 0.0094 | 0.0077 | 0.0167 | 0.0123 |
| 900 | 0.0354 | 0.0151 | 0.0145 | 0.0140 | 0.0115 | 0.0251 | 0.0184 |

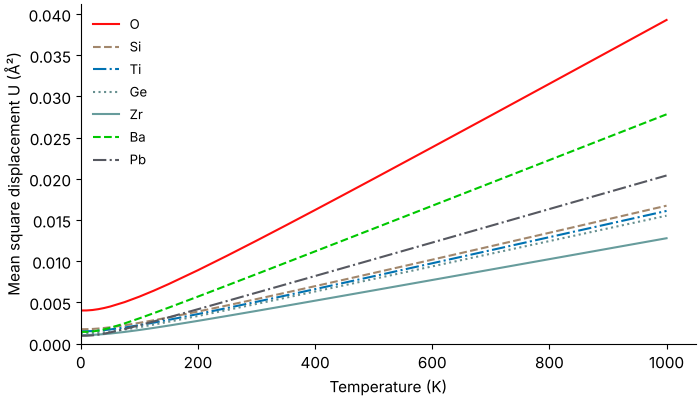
The harmonic mean square displacement along one direction in ordering F3-1, averaged over directions and over each element's atoms. What remains at 0 K is zero-point motion.

#### The strongest X-ray line, worked through

For 0 1 3, d = 3.0399 Å, so 2θ = 29.36° and sin θ/λ = 0.1645 per Å. Each element's sum is over its atoms in the calculated cell of 60, and holds their phases and thermal factors.

| Element | f (electrons) | Sum, real part | Imaginary part |
| --- | --- | --- | --- |
| O | 6.23 | −9.909 | −0.384 |
| Si | 10.42 | 2.528 | 0.351 |
| Ti | 17.16 | 1.909 | −0.302 |
| Ge | 26.91 | 2.390 | 0.604 |
| Zr | 33.01 | 1.948 | 0.339 |
| Ba | 46.90 | 10.827 | 1.624 |
| Pb | 72.42 | 1.956 | 0.261 |

Adding f times each sum gives |F| = 784.5 electrons. The line's strength is |F|² times the number of equivalent reflections, 2, times the Lorentz and polarisation factor (1 + cos²2θ)/(sin²θ·cos θ) = 28.3. Neutrons have the same form without the factor 1 + cos²2θ.

#### Lines

From 2θ = 3.1° to 70°, 439 distinct reflections reach 1% of the strongest for X-rays or for neutrons. These are the 150 strongest. Reflections that overlap are listed apart.

| h k l | d (Å) | 2θ (°) | Equivalents | X-ray F (electrons) | X-ray strength (strongest = 100) | Neutron F (fm) | Neutron strength (strongest = 100) |
| --- | --- | --- | --- | --- | --- | --- | --- |
| 0 1 0 | 9.6082 | 9.20 | 2 | 65.2 | 7.5 | 7.2 | 1.5 |
| 1 0 1 | 8.3320 | 10.61 | 2 | 88.8 | 10.5 | 13.9 | 4.3 |
| 0 1 1 | 7.8219 | 11.30 | 2 | 72.2 | 6.1 | 8.8 | 1.6 |
| 1 1 1 | 7.7552 | 11.40 | 2 | 67.0 | 5.1 | 6.0 | 0.7 |
| 1 −1 0 | 6.4549 | 13.71 | 2 | 115.5 | 10.5 | 14.9 | 3.0 |
| 0 1 −1 | 5.5669 | 15.91 | 2 | 11.9 | 0.1 | 18.1 | 3.3 |
| 1 −1 1 | 5.4355 | 16.29 | 2 | 22.1 | 0.3 | 27.9 | 7.5 |
| 1 1 2 | 5.1641 | 17.16 | 2 | 77.3 | 3.0 | 9.5 | 0.8 |
| 1 0 −1 | 5.1581 | 17.18 | 2 | 102.1 | 5.2 | 8.2 | 0.6 |
| 2 0 1 | 4.9766 | 17.81 | 2 | 80.7 | 3.0 | 6.7 | 0.4 |
| 0 2 1 | 4.9460 | 17.92 | 2 | 90.0 | 3.7 | 24.0 | 4.6 |
| 2 0 0 | 4.4684 | 19.85 | 2 | 50.4 | 0.9 | 28.3 | 5.2 |
| 2 1 2 | 4.4181 | 20.08 | 2 | 92.0 | 3.1 | 21.0 | 2.8 |
| 1 2 2 | 4.3265 | 20.51 | 2 | 131.0 | 5.9 | 66.5 | 27.2 |
| 1 2 0 | 4.2814 | 20.73 | 2 | 117.5 | 4.7 | 9.9 | 0.6 |
| 1 1 −1 | 4.2359 | 20.95 | 2 | 114.2 | 4.3 | 74.3 | 32.5 |
| 2 −1 1 | 4.0667 | 21.84 | 2 | 130.2 | 5.1 | 76.8 | 32.1 |
| 2 2 1 | 3.9166 | 22.69 | 2 | 116.1 | 3.8 | 7.9 | 0.3 |
| −1 2 1 | 3.8841 | 22.88 | 2 | 149.9 | 6.2 | 25.5 | 3.2 |
| 1 −1 2 | 3.7625 | 23.63 | 2 | 178.5 | 8.2 | 10.9 | 0.6 |
| 0 2 −1 | 3.7081 | 23.98 | 2 | 152.3 | 5.8 | 23.2 | 2.5 |
| 1 −2 1 | 3.6526 | 24.35 | 2 | 196.5 | 9.3 | 17.6 | 1.4 |
| 0 1 −2 | 3.5212 | 25.27 | 2 | 144.7 | 4.7 | 22.0 | 2.0 |
| −1 1 2 | 3.4268 | 25.98 | 2 | 153.9 | 5.0 | 23.7 | 2.2 |
| 0 3 1 | 3.3888 | 26.28 | 2 | 55.0 | 0.6 | 33.8 | 4.3 |
| 2 1 3 | 3.3814 | 26.34 | 2 | 23.8 | 0.1 | 31.4 | 3.7 |
| 3 1 2 | 3.3332 | 26.72 | 2 | 131.4 | 3.4 | 34.3 | 4.3 |
| 1 3 2 | 3.3148 | 26.87 | 2 | 169.6 | 5.6 | 24.8 | 2.2 |
| 1 2 3 | 3.2742 | 27.21 | 2 | 147.5 | 4.2 | 31.2 | 3.5 |
| 2 2 3 | 3.2483 | 27.44 | 2 | 161.6 | 4.9 | 22.0 | 1.7 |
| 2 −2 0 | 3.2274 | 27.62 | 2 | 144.0 | 3.8 | 9.0 | 0.3 |
| 1 0 3 | 3.1779 | 28.06 | 2 | 119.9 | 2.6 | 32.7 | 3.6 |
| 2 0 3 | 3.1341 | 28.46 | 2 | 87.2 | 1.3 | 34.1 | 3.8 |
| 2 −2 1 | 3.1277 | 28.51 | 2 | 157.6 | 4.3 | 22.1 | 1.6 |
| −1 2 2 | 3.1254 | 28.54 | 2 | 105.5 | 1.9 | 42.7 | 5.9 |
| 0 3 2 | 3.1066 | 28.71 | 2 | 137.3 | 3.2 | 9.6 | 0.3 |
| 2 1 −1 | 3.0974 | 28.80 | 2 | 177.4 | 5.3 | 10.8 | 0.4 |
| 3 2 2 | 3.0915 | 28.86 | 2 | 54.4 | 0.5 | 33.6 | 3.6 |
| 0 1 3 | 3.0399 | 29.36 | 2 | 784.5 | 100.0 | 56.3 | 9.8 |
| 2 3 1 | 3.0139 | 29.62 | 2 | 772.8 | 95.2 | 46.7 | 6.6 |
| 1 −3 0 | 2.9887 | 29.87 | 2 | 131.3 | 2.7 | 34.1 | 3.5 |
| 3 0 0 | 2.9790 | 29.97 | 2 | 781.2 | 94.9 | 60.6 | 10.9 |
| −1 3 1 | 2.9731 | 30.03 | 2 | 771.9 | 92.2 | 69.2 | 14.2 |
| 3 1 3 | 2.9534 | 30.24 | 2 | 795.9 | 96.6 | 65.4 | 12.5 |
| 3 2 1 | 2.9500 | 30.27 | 2 | 162.9 | 4.0 | 25.7 | 1.9 |
| 1 −2 2 | 2.8903 | 30.91 | 2 | 785.4 | 89.7 | 90.5 | 22.9 |
| 3 2 3 | 2.8711 | 31.13 | 2 | 152.5 | 3.3 | 49.8 | 6.9 |
| 3 1 0 | 2.8680 | 31.16 | 2 | 150.4 | 3.2 | 26.8 | 2.0 |
| 0 2 −2 | 2.7834 | 32.13 | 2 | 120.0 | 1.9 | 44.5 | 5.2 |
| 3 3 2 | 2.6638 | 33.62 | 2 | 165.1 | 3.3 | 36.4 | 3.2 |
| −1 3 2 | 2.6607 | 33.66 | 2 | 162.4 | 3.2 | 37.3 | 3.3 |
| 2 3 0 | 2.6381 | 33.95 | 2 | 75.1 | 0.7 | 38.8 | 3.5 |
| −2 1 2 | 2.6122 | 34.30 | 2 | 30.0 | 0.1 | 45.1 | 4.7 |
| 3 2 0 | 2.5639 | 34.97 | 2 | 45.8 | 0.2 | 37.6 | 3.1 |
| 3 −2 1 | 2.5439 | 35.25 | 2 | 142.4 | 2.2 | 51.3 | 5.8 |
| 1 2 −2 | 2.4733 | 36.29 | 2 | 187.9 | 3.6 | 50.1 | 5.2 |
| 0 4 2 | 2.4730 | 36.30 | 2 | 88.0 | 0.8 | 42.5 | 3.8 |
| −2 2 2 | 2.4662 | 36.40 | 2 | 336.1 | 11.5 | 151.3 | 47.4 |
| 3 2 4 | 2.4623 | 36.46 | 2 | 121.3 | 1.5 | 39.8 | 3.3 |
| −1 2 3 | 2.4587 | 36.52 | 2 | 178.0 | 3.2 | 37.2 | 2.8 |
| 2 −3 1 | 2.4571 | 36.54 | 2 | 116.8 | 1.4 | 54.7 | 6.2 |
| 3 −1 3 | 2.4522 | 36.62 | 2 | 102.0 | 1.0 | 47.9 | 4.7 |
| 4 0 1 | 2.4438 | 36.75 | 2 | 119.7 | 1.4 | 45.0 | 4.1 |
| 4 2 2 | 2.4412 | 36.79 | 2 | 352.1 | 12.4 | 174.0 | 61.4 |
| 2 3 4 | 2.4182 | 37.15 | 2 | 145.3 | 2.1 | 47.7 | 4.5 |
| 2 0 4 | 2.4046 | 37.37 | 2 | 284.6 | 7.8 | 136.8 | 36.9 |
| 0 4 0 | 2.4021 | 37.41 | 2 | 291.7 | 8.2 | 141.8 | 39.6 |
| 1 4 3 | 2.3960 | 37.51 | 2 | 139.6 | 1.9 | 45.6 | 4.1 |
| 3 −2 2 | 2.3829 | 37.72 | 2 | 138.0 | 1.8 | 66.8 | 8.6 |
| 2 4 1 | 2.3792 | 37.78 | 2 | 104.0 | 1.0 | 43.6 | 3.7 |
| 3 1 −1 | 2.3717 | 37.91 | 2 | 139.1 | 1.8 | 45.1 | 3.9 |
| 1 0 4 | 2.3457 | 38.34 | 2 | 136.8 | 1.7 | 63.5 | 7.6 |
| 4 0 3 | 2.3407 | 38.43 | 2 | 157.3 | 2.2 | 51.2 | 4.9 |
| 1 4 0 | 2.3361 | 38.51 | 2 | 103.5 | 1.0 | 72.8 | 9.9 |
| 1 −4 0 | 2.3037 | 39.07 | 2 | 19.8 | 0.0 | 52.3 | 5.0 |
| 4 −1 1 | 2.3013 | 39.11 | 2 | 139.2 | 1.7 | 50.6 | 4.6 |
| 3 0 4 | 2.2991 | 39.15 | 2 | 45.5 | 0.2 | 77.9 | 11.0 |
| 4 −1 2 | 2.2890 | 39.33 | 2 | 202.7 | 3.5 | 29.8 | 1.6 |
| −1 3 3 | 2.2568 | 39.91 | 2 | 42.7 | 0.2 | 66.2 | 7.7 |
| 1 1 −3 | 2.2215 | 40.58 | 2 | 115.1 | 1.1 | 57.8 | 5.7 |
| 4 3 2 | 2.2170 | 40.66 | 2 | 162.7 | 2.1 | 54.6 | 5.1 |
| 2 3 −1 | 2.2128 | 40.74 | 2 | 97.7 | 0.8 | 48.3 | 3.9 |
| 2 4 4 | 2.1633 | 41.72 | 2 | 847.2 | 54.1 | 248.6 | 100.0 |
| 4 −1 0 | 2.1629 | 41.73 | 2 | 165.9 | 2.1 | 58.8 | 5.6 |
| 0 3 4 | 2.1440 | 42.11 | 2 | 74.8 | 0.4 | 49.7 | 3.9 |
| 2 2 −2 | 2.1180 | 42.65 | 2 | 811.9 | 47.3 | 237.0 | 87.4 |
| 1 −1 4 | 2.1078 | 42.87 | 2 | 212.6 | 3.2 | 33.4 | 1.7 |
| 4 −2 1 | 2.0767 | 43.55 | 2 | 257.9 | 4.6 | 68.9 | 7.1 |
| 3 −1 4 | 2.0681 | 43.74 | 2 | 115.5 | 0.9 | 46.0 | 3.2 |
| 1 4 −1 | 2.0406 | 44.36 | 2 | 225.0 | 3.3 | 39.9 | 2.3 |
| 4 −2 2 | 2.0334 | 44.52 | 2 | 741.5 | 35.8 | 211.8 | 64.7 |
| 2 5 2 | 2.0314 | 44.57 | 2 | 146.6 | 1.4 | 61.8 | 5.5 |
| −2 3 3 | 1.9223 | 47.25 | 2 | 202.0 | 2.3 | 66.6 | 5.8 |
| 4 3 5 | 1.9046 | 47.71 | 2 | 102.7 | 0.6 | 55.5 | 4.0 |
| 4 −1 4 | 1.9043 | 47.72 | 2 | 270.1 | 4.1 | 41.9 | 2.2 |
| 1 5 0 | 1.8895 | 48.12 | 2 | 251.0 | 3.4 | 56.3 | 4.0 |
| 0 3 −3 | 1.8556 | 49.05 | 2 | 70.4 | 0.3 | 75.4 | 6.9 |
| 1 0 5 | 1.8524 | 49.14 | 2 | 203.3 | 2.2 | 54.1 | 3.6 |
| 3 −3 3 | 1.8118 | 50.32 | 2 | 105.4 | 0.5 | 57.4 | 3.9 |
| 3 2 −2 | 1.8036 | 50.57 | 2 | 162.2 | 1.3 | 56.9 | 3.8 |
| −3 4 1 | 1.7955 | 50.81 | 2 | 180.0 | 1.6 | 53.5 | 3.3 |
| −1 4 4 | 1.7596 | 51.92 | 2 | 547.4 | 13.8 | 42.7 | 2.0 |
| −3 1 3 | 1.7483 | 52.28 | 2 | 554.4 | 13.9 | 46.5 | 2.4 |
| 2 −5 0 | 1.7478 | 52.30 | 2 | 259.5 | 3.0 | 58.4 | 3.7 |
| 5 4 4 | 1.7414 | 52.51 | 2 | 597.9 | 16.0 | 47.0 | 2.4 |
| 5 3 1 | 1.7344 | 52.73 | 2 | 566.4 | 14.2 | 36.2 | 1.4 |
| 5 −2 2 | 1.7338 | 52.76 | 2 | 207.0 | 1.9 | 53.9 | 3.1 |
| 3 2 6 | 1.7328 | 52.79 | 2 | 584.0 | 15.1 | 54.7 | 3.2 |
| 1 6 2 | 1.7309 | 52.85 | 2 | 530.2 | 12.4 | 47.6 | 2.5 |
| −4 3 1 | 1.7111 | 53.51 | 2 | 522.5 | 11.7 | 45.7 | 2.2 |
| 1 −1 5 | 1.7082 | 53.61 | 2 | 550.8 | 13.0 | 52.9 | 3.0 |
| 1 5 −1 | 1.7026 | 53.80 | 2 | 514.8 | 11.2 | 40.3 | 1.7 |
| 6 1 3 | 1.6990 | 53.92 | 2 | 557.3 | 13.1 | 40.7 | 1.7 |
| 2 −5 1 | 1.6726 | 54.85 | 2 | 482.4 | 9.4 | 44.2 | 2.0 |
| 4 −1 5 | 1.6699 | 54.94 | 2 | 522.7 | 11.0 | 45.1 | 2.1 |
| 4 1 −2 | 1.6415 | 55.97 | 2 | 174.1 | 1.2 | 55.2 | 3.0 |
| 2 −4 3 | 1.6311 | 56.36 | 2 | 305.8 | 3.6 | 61.0 | 3.6 |
| 1 3 6 | 1.6216 | 56.72 | 2 | 201.6 | 1.5 | 62.4 | 3.8 |
| 6 2 5 | 1.5895 | 57.98 | 2 | 224.3 | 1.8 | 59.9 | 3.3 |
| 1 0 −5 | 1.5668 | 58.89 | 2 | 181.5 | 1.1 | 62.9 | 3.6 |
| 6 −1 1 | 1.5479 | 59.69 | 2 | 163.5 | 0.9 | 58.1 | 3.0 |
| 0 2 6 | 1.5199 | 60.90 | 2 | 569.1 | 10.4 | 156.7 | 21.2 |
| 4 6 2 | 1.5069 | 61.48 | 2 | 589.6 | 10.9 | 195.8 | 32.7 |
| 6 0 0 | 1.4895 | 62.28 | 2 | 546.9 | 9.1 | 150.2 | 18.9 |
| −2 6 2 | 1.4865 | 62.42 | 2 | 526.6 | 8.4 | 181.3 | 27.4 |
| 6 2 6 | 1.4767 | 62.88 | 2 | 609.7 | 11.1 | 204.9 | 34.7 |
| 2 −4 4 | 1.4451 | 64.42 | 2 | 508.7 | 7.3 | 188.9 | 28.5 |
| 3 6 6 | 1.4422 | 64.57 | 2 | 62.5 | 0.1 | 72.9 | 4.2 |
| 5 0 −2 | 1.4392 | 64.72 | 2 | 88.3 | 0.2 | 63.9 | 3.2 |
| 1 −4 4 | 1.4359 | 64.89 | 2 | 218.4 | 1.3 | 76.1 | 4.6 |
| −2 6 3 | 1.4209 | 65.66 | 2 | 172.7 | 0.8 | 68.9 | 3.7 |
| 5 3 −1 | 1.4198 | 65.72 | 2 | 129.7 | 0.5 | 70.5 | 3.9 |
| 3 −4 4 | 1.4175 | 65.83 | 2 | 207.4 | 1.2 | 65.3 | 3.3 |
| 7 0 4 | 1.4078 | 66.35 | 2 | 142.3 | 0.5 | 66.9 | 3.4 |
| 1 −3 5 | 1.3999 | 66.77 | 2 | 106.7 | 0.3 | 80.4 | 4.9 |
| 7 1 5 | 1.3986 | 66.84 | 2 | 92.9 | 0.2 | 67.9 | 3.5 |
| 0 5 −3 | 1.3982 | 66.86 | 2 | 92.3 | 0.2 | 80.4 | 4.9 |
| 0 5 6 | 1.3907 | 67.27 | 2 | 69.0 | 0.1 | 75.6 | 4.3 |
| 1 3 7 | 1.3868 | 67.48 | 2 | 80.9 | 0.2 | 71.2 | 3.8 |
| 4 7 4 | 1.3865 | 67.50 | 2 | 99.4 | 0.3 | 69.2 | 3.6 |
| 5 6 2 | 1.3788 | 67.93 | 2 | 146.9 | 0.5 | 72.4 | 3.9 |
| 2 5 7 | 1.3688 | 68.49 | 2 | 460.3 | 5.3 | 54.6 | 2.2 |
| 1 7 5 | 1.3621 | 68.88 | 2 | 440.0 | 4.8 | 69.2 | 3.5 |
| 4 7 5 | 1.3617 | 68.90 | 2 | 451.6 | 5.0 | 43.9 | 1.4 |
| 1 4 7 | 1.3616 | 68.91 | 2 | 109.1 | 0.3 | 65.9 | 3.2 |
| 5 5 7 | 1.3564 | 69.21 | 2 | 499.8 | 6.1 | 80.9 | 4.7 |
| 6 1 −1 | 1.3500 | 69.58 | 2 | 186.1 | 0.8 | 84.3 | 5.1 |
| 7 2 6 | 1.3478 | 69.71 | 2 | 181.2 | 0.8 | 69.6 | 3.5 |
| 5 2 −2 | 1.3465 | 69.79 | 2 | 446.5 | 4.8 | 60.7 | 2.6 |
| 2 1 −5 | 1.3457 | 69.84 | 2 | 432.8 | 4.5 | 47.2 | 1.6 |

### Ordering F3-2

DFT's static cell, in P1, has a = 10.161, b = 10.337 and c = 10.381 Å, with α = 67.5°, β = 61.1° and γ = 78.2°. The thermal strain comes from the learned potential's phonons in twelve strained cells. To first order it is the elastic compliance times Σ E·γ/V, where E is a mode's energy with its zero-point part, γ its Grüneisen tensor and V the volume. At 300 K that gives 0.47%, 0.49% and 0.45% along a, b and c. The cell then has a = 10.209, b = 10.387 and c = 10.428 Å, with α = 67.5°, β = 61.1° and γ = 78.1°, which is 1.4% larger in volume. The fractional coordinates are left as DFT's.

#### Thermal motion

An atom of mass m has U = Σ E·e·e*/(m·ω²), averaged over the mesh's wave vectors and summed over the branches, where E is a mode's energy with its zero-point part and e the atom's part of its eigenvector. These come from the learned potential's harmonic phonons, on a mesh of 6×6×6. A finite mesh misses a little of the longest waves' motion. At 300 K the distinct sites have the following, in Å², with B = 8π²U for the mean.

| Element and Wyckoff letter | x | y | z | Least U | Middle | Greatest | Mean U | B |
| --- | --- | --- | --- | --- | --- | --- | --- | --- |
| O a | 0.9781 | 0.6070 | 0.6208 | 0.0054 | 0.0100 | 0.0233 | 0.0129 | 1.02 |
| O a | 0.3117 | 0.8711 | 0.2156 | 0.0043 | 0.0113 | 0.0157 | 0.0104 | 0.82 |
| O a | 0.1513 | 0.6224 | 0.8032 | 0.0059 | 0.0131 | 0.0153 | 0.0115 | 0.90 |
| O a | 0.1570 | 0.8828 | 0.0353 | 0.0039 | 0.0124 | 0.0160 | 0.0108 | 0.85 |
| O a | 0.1213 | 0.6335 | 0.3022 | 0.0048 | 0.0099 | 0.0111 | 0.0086 | 0.68 |
| O a | 0.4917 | 0.8540 | 0.8958 | 0.0044 | 0.0119 | 0.0133 | 0.0099 | 0.78 |
| O a | 0.6601 | 0.6417 | 0.3117 | 0.0065 | 0.0157 | 0.0184 | 0.0136 | 1.07 |
| O a | 0.9737 | 0.8795 | 0.8984 | 0.0041 | 0.0187 | 0.0302 | 0.0176 | 1.39 |
| O a | 0.9191 | 0.4054 | 0.4220 | 0.0053 | 0.0069 | 0.0136 | 0.0086 | 0.68 |
| O a | 0.7310 | 0.8685 | 0.6283 | 0.0056 | 0.0099 | 0.0761 | 0.0305 | 2.41 |
| O a | 0.7884 | 0.6394 | 0.9701 | 0.0049 | 0.0169 | 0.0332 | 0.0183 | 1.45 |
| O a | 0.2110 | 0.8867 | 0.4947 | 0.0060 | 0.0119 | 0.0189 | 0.0123 | 0.97 |
| O a | 0.3078 | 0.6128 | 0.9762 | 0.0043 | 0.0111 | 0.0162 | 0.0106 | 0.83 |
| O a | 0.5076 | 0.0712 | 0.6539 | 0.0067 | 0.0122 | 0.0215 | 0.0135 | 1.06 |
| O a | 0.4513 | 0.6081 | 0.1743 | 0.0039 | 0.0143 | 0.0254 | 0.0145 | 1.15 |
| O a | 0.5544 | 0.8138 | 0.4822 | 0.0050 | 0.0138 | 0.0528 | 0.0239 | 1.88 |
| O a | 0.8032 | 0.6421 | 0.4721 | 0.0051 | 0.0092 | 0.0117 | 0.0086 | 0.68 |
| O a | 0.8183 | 0.8622 | 0.2289 | 0.0048 | 0.0103 | 0.0151 | 0.0101 | 0.79 |
| O a | 0.9974 | 0.1292 | 0.1143 | 0.0040 | 0.0113 | 0.0133 | 0.0096 | 0.75 |
| O a | 0.4562 | 0.5362 | 0.7041 | 0.0059 | 0.0094 | 0.0165 | 0.0106 | 0.83 |
| O a | 0.1708 | 0.1051 | 0.2713 | 0.0054 | 0.0106 | 0.0149 | 0.0103 | 0.81 |
| O a | 0.1411 | 0.3812 | 0.5279 | 0.0046 | 0.0143 | 0.0156 | 0.0115 | 0.91 |
| O a | 0.1182 | 0.1401 | 0.7911 | 0.0044 | 0.0150 | 0.0155 | 0.0116 | 0.92 |
| O a | 0.5249 | 0.3557 | 0.3805 | 0.0054 | 0.0135 | 0.0189 | 0.0126 | 0.99 |
| O a | 0.6951 | 0.0484 | 0.7749 | 0.0067 | 0.0096 | 0.0384 | 0.0182 | 1.44 |
| O a | 0.0529 | 0.3538 | 0.3118 | 0.0053 | 0.0065 | 0.0152 | 0.0090 | 0.71 |
| O a | 0.7844 | 0.1172 | 0.9892 | 0.0043 | 0.0122 | 0.0215 | 0.0126 | 1.00 |
| O a | 0.8726 | 0.3857 | 0.1660 | 0.0047 | 0.0099 | 0.0124 | 0.0090 | 0.71 |
| O a | 0.8536 | 0.1445 | 0.4152 | 0.0067 | 0.0106 | 0.0137 | 0.0104 | 0.82 |
| O a | 0.1940 | 0.3649 | 0.0094 | 0.0056 | 0.0084 | 0.0119 | 0.0086 | 0.68 |
| O a | 0.3161 | 0.1462 | 0.4949 | 0.0052 | 0.0091 | 0.0114 | 0.0086 | 0.68 |
| O a | 0.6576 | 0.3697 | 0.0367 | 0.0050 | 0.0153 | 0.0326 | 0.0176 | 1.39 |
| O a | 0.3123 | 0.3426 | 0.6846 | 0.0055 | 0.0101 | 0.0114 | 0.0090 | 0.71 |
| O a | 0.5161 | 0.2696 | 0.9236 | 0.0049 | 0.0161 | 0.0280 | 0.0163 | 1.29 |
| O a | 0.4517 | 0.0448 | 0.2380 | 0.0055 | 0.0092 | 0.0157 | 0.0101 | 0.80 |
| O a | 0.8189 | 0.3619 | 0.7254 | 0.0069 | 0.0137 | 0.0161 | 0.0122 | 0.97 |
| Si a | 0.6146 | 0.9652 | 0.7280 | 0.0046 | 0.0056 | 0.0074 | 0.0059 | 0.46 |
| Si a | 0.7011 | 0.7371 | 0.3835 | 0.0044 | 0.0047 | 0.0067 | 0.0053 | 0.42 |
| Si a | 0.2900 | 0.9806 | 0.3106 | 0.0042 | 0.0051 | 0.0054 | 0.0049 | 0.39 |
| Ti a | 0.9942 | 0.5187 | 0.4951 | 0.0041 | 0.0050 | 0.0059 | 0.0050 | 0.39 |
| Ti a | 0.9883 | 0.2373 | 0.2320 | 0.0037 | 0.0047 | 0.0065 | 0.0050 | 0.39 |
| Ge a | 0.2578 | 0.2531 | 0.6076 | 0.0043 | 0.0046 | 0.0059 | 0.0049 | 0.39 |
| Ge a | 0.6890 | 0.2685 | 0.9170 | 0.0040 | 0.0047 | 0.0060 | 0.0049 | 0.39 |
| Ge a | 0.2864 | 0.5196 | 0.8688 | 0.0041 | 0.0049 | 0.0054 | 0.0048 | 0.38 |
| Zr a | 0.3114 | 0.7393 | 0.0978 | 0.0033 | 0.0040 | 0.0047 | 0.0040 | 0.32 |
| Zr a | 0.9783 | 0.0018 | 0.0036 | 0.0034 | 0.0036 | 0.0044 | 0.0038 | 0.30 |
| Ba a | 0.3440 | 0.6163 | 0.4837 | 0.0071 | 0.0100 | 0.0201 | 0.0124 | 0.98 |
| Ba a | 0.9772 | 0.8771 | 0.3787 | 0.0066 | 0.0066 | 0.0073 | 0.0068 | 0.54 |
| Ba a | 0.9830 | 0.6166 | 0.1307 | 0.0066 | 0.0072 | 0.0080 | 0.0073 | 0.57 |
| Ba a | 0.6360 | 0.8857 | 0.0638 | 0.0063 | 0.0072 | 0.0087 | 0.0074 | 0.59 |
| Ba a | 0.6412 | 0.6156 | 0.7768 | 0.0070 | 0.0072 | 0.0101 | 0.0081 | 0.64 |
| Ba a | 0.3093 | 0.8860 | 0.6986 | 0.0076 | 0.0084 | 0.0091 | 0.0084 | 0.66 |
| Ba a | 0.3169 | 0.1280 | 0.9468 | 0.0061 | 0.0069 | 0.0087 | 0.0072 | 0.57 |
| Ba a | 0.9924 | 0.3910 | 0.8707 | 0.0065 | 0.0075 | 0.0076 | 0.0072 | 0.57 |
| Ba a | 0.9773 | 0.1439 | 0.6009 | 0.0066 | 0.0076 | 0.0134 | 0.0092 | 0.73 |
| Ba a | 0.6241 | 0.3318 | 0.5870 | 0.0067 | 0.0088 | 0.0115 | 0.0090 | 0.71 |
| Ba a | 0.6257 | 0.0977 | 0.3448 | 0.0070 | 0.0081 | 0.0135 | 0.0096 | 0.76 |
| Ba a | 0.3457 | 0.3308 | 0.2080 | 0.0061 | 0.0084 | 0.0114 | 0.0086 | 0.68 |
| Pb a | 0.9609 | 0.7758 | 0.7452 | 0.0055 | 0.0061 | 0.0088 | 0.0068 | 0.54 |
| Pb a | 0.6562 | 0.4934 | 0.1749 | 0.0039 | 0.0041 | 0.0059 | 0.0047 | 0.37 |

| T (K) | Mean U of O | Mean U of Si | Mean U of Ti | Mean U of Ge | Mean U of Zr | Mean U of Ba | Mean U of Pb |
| --- | --- | --- | --- | --- | --- | --- | --- |
| 0 | 0.0040 | 0.0017 | 0.0015 | 0.0012 | 0.0010 | 0.0014 | 0.0009 |
| 100 | 0.0057 | 0.0025 | 0.0022 | 0.0020 | 0.0016 | 0.0031 | 0.0021 |
| 200 | 0.0090 | 0.0039 | 0.0035 | 0.0034 | 0.0027 | 0.0057 | 0.0039 |
| 300 | 0.0126 | 0.0054 | 0.0050 | 0.0049 | 0.0039 | 0.0084 | 0.0057 |
| 400 | 0.0164 | 0.0069 | 0.0065 | 0.0064 | 0.0051 | 0.0112 | 0.0076 |
| 600 | 0.0241 | 0.0101 | 0.0095 | 0.0095 | 0.0076 | 0.0167 | 0.0114 |
| 900 | 0.0358 | 0.0150 | 0.0142 | 0.0142 | 0.0114 | 0.0250 | 0.0170 |

#### The strongest X-ray line, worked through

For 0 1 3, d = 3.0409 Å, so 2θ = 29.35° and sin θ/λ = 0.1644 per Å. Each element's sum is over its atoms in the calculated cell of 60, and holds their phases and thermal factors.

| Element | f (electrons) | Sum, real part | Imaginary part |
| --- | --- | --- | --- |
| O | 6.23 | −10.079 | −0.539 |
| Si | 10.42 | 2.180 | −0.364 |
| Ti | 17.16 | 1.892 | −0.378 |
| Ge | 26.91 | 2.557 | 1.280 |
| Zr | 33.01 | 1.958 | 0.280 |
| Ba | 46.90 | 10.922 | 1.051 |
| Pb | 72.43 | 1.967 | 0.184 |

Adding f times each sum gives |F| = 786.1 electrons. The line's strength is |F|² times the number of equivalent reflections, 2, times the Lorentz and polarisation factor (1 + cos²2θ)/(sin²θ·cos θ) = 28.3. Neutrons have the same form without the factor 1 + cos²2θ.

#### Lines

From 2θ = 3.1° to 70°, 435 distinct reflections reach 1% of the strongest for X-rays or for neutrons. These are the 150 strongest. Reflections that overlap are listed apart.

| h k l | d (Å) | 2θ (°) | Equivalents | X-ray F (electrons) | X-ray strength (strongest = 100) | Neutron F (fm) | Neutron strength (strongest = 100) |
| --- | --- | --- | --- | --- | --- | --- | --- |
| 0 1 0 | 9.5942 | 9.21 | 2 | 51.1 | 4.6 | 1.5 | 0.1 |
| 0 0 1 | 8.6142 | 10.26 | 2 | 63.8 | 5.7 | 18.1 | 8.0 |
| 1 0 1 | 8.3434 | 10.59 | 2 | 88.0 | 10.2 | 9.9 | 2.2 |
| 0 1 1 | 7.8234 | 11.30 | 2 | 70.7 | 5.8 | 8.4 | 1.4 |
| 1 1 1 | 7.7521 | 11.41 | 2 | 68.4 | 5.3 | 5.9 | 0.7 |
| 1 −1 0 | 6.4573 | 13.70 | 2 | 107.7 | 9.1 | 11.6 | 1.8 |
| 0 1 −1 | 5.5605 | 15.93 | 2 | 9.7 | 0.1 | 18.9 | 3.6 |
| 1 −1 1 | 5.4378 | 16.29 | 2 | 26.2 | 0.4 | 27.1 | 7.2 |
| 2 0 1 | 4.9802 | 17.80 | 2 | 85.2 | 3.3 | 1.3 | 0.0 |
| 1 2 1 | 4.9603 | 17.87 | 2 | 63.8 | 1.9 | 25.2 | 5.1 |
| 0 2 1 | 4.9430 | 17.93 | 2 | 85.6 | 3.3 | 21.0 | 3.6 |
| 2 0 0 | 4.4664 | 19.86 | 2 | 53.3 | 1.0 | 27.9 | 5.2 |
| 2 1 2 | 4.4217 | 20.07 | 2 | 94.3 | 3.2 | 18.1 | 2.1 |
| 1 2 2 | 4.3264 | 20.51 | 2 | 135.8 | 6.3 | 66.7 | 27.6 |
| 0 0 2 | 4.3071 | 20.60 | 2 | 103.1 | 3.6 | 5.0 | 0.2 |
| 1 2 0 | 4.2713 | 20.78 | 2 | 105.9 | 3.8 | 10.4 | 0.6 |
| 1 1 −1 | 4.2284 | 20.99 | 2 | 117.3 | 4.5 | 73.8 | 32.3 |
| 2 −1 1 | 4.0704 | 21.82 | 2 | 126.8 | 4.9 | 77.1 | 32.8 |
| −1 2 1 | 3.8844 | 22.88 | 2 | 115.7 | 3.7 | 25.9 | 3.4 |
| 1 −1 2 | 3.7634 | 23.62 | 2 | 144.2 | 5.3 | 4.0 | 0.1 |
| 0 2 −1 | 3.7028 | 24.01 | 2 | 148.5 | 5.5 | 21.3 | 2.1 |
| 1 −2 1 | 3.6515 | 24.36 | 2 | 220.3 | 11.7 | 23.2 | 2.4 |
| 0 1 −2 | 3.5186 | 25.29 | 2 | 136.1 | 4.1 | 20.0 | 1.7 |
| −1 1 2 | 3.4265 | 25.98 | 2 | 174.3 | 6.4 | 23.9 | 2.3 |
| 2 1 3 | 3.3856 | 26.30 | 2 | 35.6 | 0.3 | 37.2 | 5.3 |
| 3 1 2 | 3.3345 | 26.71 | 2 | 160.2 | 5.1 | 31.8 | 3.8 |
| 1 3 2 | 3.3122 | 26.90 | 2 | 150.7 | 4.4 | 21.3 | 1.7 |
| 1 2 3 | 3.2763 | 27.20 | 2 | 164.9 | 5.2 | 33.7 | 4.1 |
| 2 2 3 | 3.2504 | 27.42 | 2 | 177.9 | 5.9 | 19.6 | 1.4 |
| 1 0 3 | 3.1800 | 28.04 | 2 | 109.9 | 2.2 | 33.8 | 3.9 |
| −1 2 2 | 3.1258 | 28.53 | 2 | 84.4 | 1.2 | 35.3 | 4.1 |
| 2 1 −1 | 3.0922 | 28.85 | 2 | 178.9 | 5.4 | 10.9 | 0.4 |
| 3 2 2 | 3.0896 | 28.87 | 2 | 79.4 | 1.1 | 42.7 | 5.9 |
| 0 1 3 | 3.0409 | 29.35 | 2 | 786.1 | 100.0 | 55.3 | 9.5 |
| 2 3 1 | 3.0074 | 29.68 | 2 | 776.2 | 95.2 | 48.8 | 7.3 |
| 1 −3 0 | 2.9872 | 29.89 | 2 | 110.5 | 1.9 | 38.8 | 4.5 |
| 3 0 0 | 2.9776 | 29.99 | 2 | 785.1 | 95.3 | 61.5 | 11.3 |
| −1 3 1 | 2.9724 | 30.04 | 2 | 789.9 | 96.1 | 69.5 | 14.4 |
| 3 1 3 | 2.9567 | 30.20 | 2 | 785.0 | 93.8 | 65.3 | 12.6 |
| 1 1 −2 | 2.9361 | 30.42 | 2 | 148.0 | 3.3 | 36.2 | 3.8 |
| 1 −2 2 | 2.8893 | 30.92 | 2 | 788.7 | 90.0 | 89.7 | 22.8 |
| 3 2 3 | 2.8723 | 31.11 | 2 | 127.3 | 2.3 | 42.9 | 5.1 |
| 3 −1 2 | 2.8232 | 31.67 | 2 | 157.2 | 3.4 | 36.4 | 3.6 |
| 0 2 −2 | 2.7803 | 32.17 | 2 | 110.6 | 1.6 | 42.3 | 4.7 |
| 2 −1 3 | 2.6958 | 33.21 | 2 | 81.7 | 0.8 | 35.4 | 3.1 |
| −1 3 2 | 2.6608 | 33.66 | 2 | 176.4 | 3.7 | 45.1 | 4.9 |
| 2 3 0 | 2.6318 | 34.04 | 2 | 80.7 | 0.8 | 38.9 | 3.6 |
| −2 1 2 | 2.6114 | 34.31 | 2 | 45.8 | 0.2 | 37.4 | 3.3 |
| 3 −2 1 | 2.5456 | 35.23 | 2 | 96.4 | 1.0 | 37.9 | 3.2 |
| 0 4 1 | 2.5376 | 35.34 | 2 | 103.8 | 1.2 | 42.0 | 3.9 |
| 3 −2 0 | 2.5018 | 35.86 | 2 | 56.1 | 0.3 | 38.1 | 3.1 |
| 3 0 −1 | 2.4907 | 36.03 | 2 | 151.3 | 2.4 | 40.2 | 3.4 |
| 1 2 −2 | 2.4692 | 36.35 | 2 | 180.9 | 3.3 | 45.9 | 4.4 |
| −2 2 2 | 2.4663 | 36.40 | 2 | 344.9 | 12.1 | 157.8 | 52.1 |
| 3 2 4 | 2.4647 | 36.42 | 2 | 128.6 | 1.7 | 43.4 | 3.9 |
| −1 2 3 | 2.4591 | 36.51 | 2 | 181.5 | 3.3 | 45.6 | 4.3 |
| 2 −3 1 | 2.4572 | 36.54 | 2 | 100.5 | 1.0 | 48.0 | 4.8 |
| 3 −1 3 | 2.4550 | 36.57 | 2 | 120.3 | 1.5 | 56.8 | 6.7 |
| 4 0 1 | 2.4440 | 36.74 | 2 | 142.6 | 2.0 | 55.9 | 6.4 |
| 4 2 2 | 2.4396 | 36.81 | 2 | 346.0 | 11.9 | 166.0 | 56.4 |
| 2 0 4 | 2.4070 | 37.33 | 2 | 274.7 | 7.2 | 136.8 | 37.4 |
| 0 4 0 | 2.3985 | 37.47 | 2 | 307.4 | 9.0 | 145.2 | 41.8 |
| 1 4 3 | 2.3950 | 37.52 | 2 | 173.6 | 2.9 | 48.2 | 4.6 |
| 2 4 3 | 2.3928 | 37.56 | 2 | 61.6 | 0.4 | 47.6 | 4.5 |
| 3 −2 2 | 2.3849 | 37.69 | 2 | 131.9 | 1.6 | 64.0 | 8.0 |
| 2 4 1 | 2.3740 | 37.87 | 2 | 93.0 | 0.8 | 40.4 | 3.2 |
| 3 1 −1 | 2.3682 | 37.96 | 2 | 143.4 | 1.9 | 47.3 | 4.3 |
| 1 0 4 | 2.3467 | 38.32 | 2 | 116.6 | 1.2 | 63.6 | 7.7 |
| 4 0 3 | 2.3435 | 38.38 | 2 | 128.2 | 1.5 | 51.6 | 5.1 |
| 1 4 0 | 2.3312 | 38.59 | 2 | 114.7 | 1.2 | 69.8 | 9.2 |
| 4 −1 1 | 2.3025 | 39.09 | 2 | 129.2 | 1.4 | 47.7 | 4.2 |
| 3 0 4 | 2.3021 | 39.10 | 2 | 17.1 | 0.0 | 63.9 | 7.5 |
| 1 −4 0 | 2.3020 | 39.10 | 2 | 39.9 | 0.1 | 60.4 | 6.7 |
| 4 2 1 | 2.2931 | 39.26 | 2 | 49.1 | 0.2 | 44.6 | 3.6 |
| −1 3 3 | 2.2572 | 39.91 | 2 | 49.1 | 0.2 | 58.2 | 6.0 |
| 4 3 3 | 2.2316 | 40.39 | 2 | 75.3 | 0.5 | 43.5 | 3.3 |
| 1 1 −3 | 2.2193 | 40.62 | 2 | 98.7 | 0.8 | 56.5 | 5.5 |
| 4 3 2 | 2.2141 | 40.72 | 2 | 166.9 | 2.2 | 50.6 | 4.4 |
| 2 3 −1 | 2.2078 | 40.84 | 2 | 124.0 | 1.2 | 50.2 | 4.3 |
| 2 4 4 | 2.1632 | 41.72 | 2 | 849.3 | 54.1 | 247.3 | 100.0 |
| 4 −1 0 | 2.1631 | 41.72 | 2 | 130.4 | 1.3 | 43.8 | 3.1 |
| 2 2 −2 | 2.1142 | 42.73 | 2 | 813.7 | 47.1 | 236.9 | 88.0 |
| 1 −1 4 | 2.1080 | 42.87 | 2 | 254.2 | 4.6 | 41.1 | 2.6 |
| 4 −2 1 | 2.0781 | 43.52 | 2 | 277.3 | 5.3 | 67.9 | 7.0 |
| 2 2 5 | 2.0775 | 43.53 | 2 | 178.6 | 2.2 | 50.1 | 3.8 |
| 3 −1 4 | 2.0702 | 43.69 | 2 | 102.7 | 0.7 | 47.6 | 3.4 |
| 3 2 5 | 2.0630 | 43.85 | 2 | 198.3 | 2.6 | 53.8 | 4.3 |
| 4 −2 2 | 2.0352 | 44.48 | 2 | 752.6 | 36.8 | 214.2 | 67.0 |
| 2 5 2 | 2.0279 | 44.65 | 2 | 108.6 | 0.8 | 48.3 | 3.4 |
| −1 2 4 | 1.9790 | 45.81 | 2 | 67.0 | 0.3 | 47.1 | 3.1 |
| −2 3 3 | 1.9225 | 47.24 | 2 | 180.4 | 1.8 | 63.5 | 5.3 |
| 4 −1 4 | 1.9067 | 47.66 | 2 | 295.7 | 4.9 | 42.2 | 2.3 |
| 4 3 5 | 1.9060 | 47.67 | 2 | 101.5 | 0.6 | 54.8 | 3.9 |
| 5 −1 2 | 1.8879 | 48.16 | 2 | 131.7 | 0.9 | 50.3 | 3.2 |
| 1 5 0 | 1.8858 | 48.22 | 2 | 274.7 | 4.1 | 69.9 | 6.2 |
| 0 3 −3 | 1.8535 | 49.11 | 2 | 73.1 | 0.3 | 74.8 | 6.9 |
| 3 −3 3 | 1.8126 | 50.30 | 2 | 103.8 | 0.5 | 57.9 | 4.0 |
| 3 2 −2 | 1.8004 | 50.66 | 2 | 157.8 | 1.2 | 54.4 | 3.5 |
| −1 4 4 | 1.7599 | 51.91 | 2 | 576.0 | 15.2 | 47.0 | 2.5 |
| −2 4 3 | 1.7574 | 51.99 | 2 | 158.7 | 1.1 | 53.1 | 3.2 |
| 0 5 4 | 1.7483 | 52.29 | 2 | 198.5 | 1.8 | 53.8 | 3.2 |
| −3 1 3 | 1.7475 | 52.31 | 2 | 568.2 | 14.5 | 43.3 | 2.1 |
| 2 −5 0 | 1.7472 | 52.32 | 2 | 283.8 | 3.6 | 66.4 | 4.9 |
| 5 4 4 | 1.7405 | 52.54 | 2 | 577.8 | 14.9 | 42.8 | 2.0 |
| 3 2 6 | 1.7348 | 52.72 | 2 | 563.9 | 14.0 | 49.2 | 2.7 |
| 5 3 1 | 1.7316 | 52.83 | 2 | 563.3 | 13.9 | 36.5 | 1.5 |
| 1 6 2 | 1.7285 | 52.93 | 2 | 560.6 | 13.8 | 52.6 | 3.0 |
| −4 3 1 | 1.7115 | 53.50 | 2 | 554.5 | 13.1 | 49.1 | 2.6 |
| 1 −1 5 | 1.7083 | 53.61 | 2 | 542.5 | 12.5 | 49.9 | 2.7 |
| 6 1 3 | 1.6996 | 53.90 | 2 | 543.9 | 12.4 | 38.4 | 1.6 |
| 1 5 −1 | 1.6993 | 53.91 | 2 | 535.5 | 12.0 | 46.6 | 2.3 |
| 4 −1 5 | 1.6718 | 54.87 | 2 | 506.4 | 10.3 | 37.5 | 1.4 |
| 2 −5 1 | 1.6718 | 54.87 | 2 | 517.1 | 10.8 | 51.7 | 2.7 |
| 4 1 −2 | 1.6394 | 56.05 | 2 | 150.3 | 0.9 | 56.6 | 3.2 |
| 2 −4 3 | 1.6306 | 56.38 | 2 | 330.7 | 4.1 | 54.9 | 3.0 |
| 1 3 6 | 1.6226 | 56.68 | 2 | 201.2 | 1.5 | 64.7 | 4.1 |
| 6 2 5 | 1.5908 | 57.92 | 2 | 250.7 | 2.2 | 66.3 | 4.2 |
| 5 1 −1 | 1.5793 | 58.38 | 2 | 244.7 | 2.1 | 57.5 | 3.1 |
| 1 0 −5 | 1.5662 | 58.92 | 2 | 176.1 | 1.1 | 60.1 | 3.3 |
| 0 2 6 | 1.5204 | 60.88 | 2 | 577.8 | 10.7 | 160.5 | 22.6 |
| 4 6 2 | 1.5037 | 61.63 | 2 | 590.0 | 10.8 | 188.7 | 30.6 |
| 6 0 0 | 1.4888 | 62.32 | 2 | 556.8 | 9.4 | 149.4 | 18.9 |
| −2 6 2 | 1.4862 | 62.44 | 2 | 564.8 | 9.6 | 171.6 | 24.8 |
| 6 2 6 | 1.4784 | 62.80 | 2 | 584.8 | 10.2 | 214.4 | 38.4 |
| 2 −4 4 | 1.4447 | 64.44 | 2 | 519.2 | 7.6 | 191.1 | 29.4 |
| 3 6 6 | 1.4421 | 64.57 | 2 | 92.1 | 0.2 | 72.7 | 4.2 |
| 5 0 −2 | 1.4379 | 64.78 | 2 | 77.1 | 0.2 | 68.5 | 3.7 |
| 1 −4 4 | 1.4348 | 64.94 | 2 | 211.2 | 1.2 | 75.4 | 4.5 |
| 5 6 5 | 1.4248 | 65.45 | 2 | 140.5 | 0.5 | 64.0 | 3.2 |
| −2 6 3 | 1.4208 | 65.66 | 2 | 184.6 | 0.9 | 71.2 | 4.0 |
| 5 3 −1 | 1.4171 | 65.85 | 2 | 140.1 | 0.5 | 65.6 | 3.4 |
| 5 −4 0 | 1.4158 | 65.92 | 2 | 149.5 | 0.6 | 66.1 | 3.4 |
| 7 1 5 | 1.4000 | 66.76 | 2 | 112.7 | 0.3 | 64.8 | 3.2 |
| 1 −3 5 | 1.3992 | 66.81 | 2 | 116.3 | 0.4 | 88.3 | 6.0 |
| 0 5 −3 | 1.3963 | 66.96 | 2 | 91.6 | 0.2 | 74.1 | 4.2 |
| 0 5 6 | 1.3912 | 67.24 | 2 | 58.0 | 0.1 | 71.3 | 3.9 |
| 1 3 7 | 1.3876 | 67.44 | 2 | 60.3 | 0.1 | 70.8 | 3.8 |
| 5 6 2 | 1.3759 | 68.09 | 2 | 153.7 | 0.6 | 78.0 | 4.5 |
| 3 −5 3 | 1.3740 | 68.20 | 2 | 85.1 | 0.2 | 67.1 | 3.3 |
| 2 5 7 | 1.3696 | 68.45 | 2 | 469.7 | 5.5 | 59.5 | 2.6 |
| 6 0 −1 | 1.3678 | 68.55 | 2 | 195.6 | 0.9 | 75.6 | 4.2 |
| −1 7 3 | 1.3644 | 68.74 | 2 | 83.5 | 0.2 | 67.6 | 3.4 |
| 1 4 7 | 1.3624 | 68.86 | 2 | 111.7 | 0.3 | 74.7 | 4.1 |
| 1 7 5 | 1.3616 | 68.91 | 2 | 485.2 | 5.8 | 91.8 | 6.2 |
| 4 7 5 | 1.3603 | 68.98 | 2 | 456.8 | 5.1 | 43.4 | 1.4 |
| 5 5 7 | 1.3571 | 69.17 | 2 | 466.5 | 5.3 | 60.8 | 2.7 |
| 7 2 6 | 1.3491 | 69.64 | 2 | 194.8 | 0.9 | 81.0 | 4.7 |
| 6 1 −1 | 1.3486 | 69.67 | 2 | 180.6 | 0.8 | 82.5 | 4.9 |
| 2 1 −5 | 1.3445 | 69.91 | 2 | 433.7 | 4.5 | 41.9 | 1.3 |
| 5 2 −2 | 1.3445 | 69.91 | 2 | 452.8 | 4.9 | 60.5 | 2.6 |

### Limits

As a test, six supercells were drawn from the harmonic phonons' own distribution of displacements, with zero-point motion. This is the rms force that the harmonic constants miss in them, as a share of the whole, at the first of 100, 300 and 600 K where it passes 40%. The test's supercell is smaller than the phonons', and has harmonic constants of its own. A large share need not shift an element's mean frequency much.

| T (K) | All atoms of ordering F3-1 | O | Si | Ti | Ge | Zr | Ba | Pb |
| --- | --- | --- | --- | --- | --- | --- | --- | --- |
| 600 | 39% | 42% | 30% | 29% | 31% | 35% | 46% | 43% |

| T (K) | All atoms of ordering F3-2 | O | Si | Ti | Ge | Zr | Ba | Pb |
| --- | --- | --- | --- | --- | --- | --- | --- | --- |
| 600 | 38% | 41% | 30% | 30% | 28% | 31% | 44% | 40% |

Texture, absorption, anomalous scattering and diffuse scattering are left out. Each ordering is periodic, so lines that come only from its order would be weaker, broader or absent in a disordered sample. For Ba in ordering F3-1 46% of the rms force isn't harmonic at 600 K, so that element's motion is rough from there. For Ba in ordering F3-2 44% of the rms force isn't harmonic at 600 K, so that element's motion is rough from there. No separate long-range electric term is added to the phonons, so the splitting of longitudinal from transverse optical modes is missing at Γ and rough near it.

## Local structure and the atoms' vibrations of polymorph F3

The phonons here are calculated in the learned interatomic potential that was used for the structure search.

Total scattering and X-ray absorption fine structure see distances between atoms, blurred by vibration. Neighbours tend to move together, so the blur is less than their separate motions would give. For two atoms joined by the unit vector d, the mean square relative displacement is σ² = d·U₁·d + d·U₂·d − 2⟨(d·u₁)(d·u₂)⟩, where U is an atom's own mean square displacement and the last term is summed over all the phonons with their phases.

Polymorph F3 is an ensemble of orderings. This covers ordering F3-1 (P1, 60 atoms) and ordering F3-2 (P1, 60 atoms), which stand for 89% and 9% of its weight at 300 K, each for itself and for any uncalculated orderings that are assigned to it.

### Ordering F3-1

The phonons are the learned potential's, from a supercell of 3180 atoms and a mesh of 6×6×6 wave vectors. Distances are those of its static structure, with no thermal expansion.

#### Near contacts

Each row is a set of contacts that symmetry makes equal, in the first shell of its two elements. Two elements are listed if their shortest distance is within 1.25 times the larger of their nearest-neighbour distances. A shell ends at the widest gap in their distances that begins within 1.35 times the shortest. σ² is in Å². The last column is the share of the two atoms' separate motion at 300 K that their moving together removes.

| Pair | Length (Å) | In the primitive cell | σ² at 20 K | σ² at 100 K | σ² at 200 K | σ² at 300 K | σ² at 450 K | σ² at 600 K | Correlation |
| --- | --- | --- | --- | --- | --- | --- | --- | --- | --- |
| O–O | 1.460 | 1 | 0.0023 | 0.0023 | 0.0023 | 0.0024 | 0.0026 | 0.0029 | 81% |
| Si–O | 1.597 | 1 | 0.0017 | 0.0017 | 0.0017 | 0.0018 | 0.0019 | 0.0021 | 83% |
| Si–O | 1.602 | 1 | 0.0017 | 0.0017 | 0.0017 | 0.0018 | 0.0019 | 0.0022 | 82% |
| Si–O | 1.610 | 1 | 0.0018 | 0.0018 | 0.0018 | 0.0018 | 0.0020 | 0.0022 | 86% |
| Si–O | 1.616 | 1 | 0.0018 | 0.0018 | 0.0018 | 0.0018 | 0.0020 | 0.0023 | 85% |
| Si–O | 1.624 | 1 | 0.0019 | 0.0019 | 0.0019 | 0.0019 | 0.0021 | 0.0024 | 82% |
| Si–O | 1.624 | 1 | 0.0018 | 0.0018 | 0.0018 | 0.0019 | 0.0021 | 0.0024 | 87% |
| Si–O | 1.646 | 1 | 0.0020 | 0.0020 | 0.0020 | 0.0021 | 0.0024 | 0.0027 | 86% |
| Si–O | 1.650 | 1 | 0.0020 | 0.0020 | 0.0020 | 0.0021 | 0.0023 | 0.0027 | 79% |
| Si–O | 1.652 | 1 | 0.0019 | 0.0020 | 0.0020 | 0.0021 | 0.0023 | 0.0027 | 77% |
| Si–O | 1.663 | 1 | 0.0021 | 0.0021 | 0.0021 | 0.0022 | 0.0025 | 0.0029 | 81% |
| Si–O | 1.690 | 1 | 0.0022 | 0.0022 | 0.0023 | 0.0024 | 0.0028 | 0.0033 | 73% |
| Si–O | 1.693 | 1 | 0.0022 | 0.0022 | 0.0023 | 0.0024 | 0.0028 | 0.0033 | 74% |
| Ti–O | 1.734 | 1 | 0.0018 | 0.0018 | 0.0019 | 0.0020 | 0.0022 | 0.0026 | 86% |
| Ti–O | 1.776 | 1 | 0.0020 | 0.0020 | 0.0021 | 0.0023 | 0.0027 | 0.0032 | 77% |
| Ti–O | 1.845 | 1 | 0.0024 | 0.0025 | 0.0027 | 0.0031 | 0.0039 | 0.0048 | 73% |
| Ti–O | 1.860 | 1 | 0.0024 | 0.0025 | 0.0027 | 0.0030 | 0.0038 | 0.0046 | 69% |
| Ti–O | 1.896 | 1 | 0.0024 | 0.0024 | 0.0027 | 0.0032 | 0.0041 | 0.0050 | 67% |
| Ti–O | 1.912 | 1 | 0.0025 | 0.0025 | 0.0028 | 0.0032 | 0.0040 | 0.0050 | 59% |
| Ti–O | 2.037 | 1 | 0.0029 | 0.0029 | 0.0033 | 0.0038 | 0.0049 | 0.0061 | 59% |
| Ti–O | 2.046 | 1 | 0.0028 | 0.0029 | 0.0033 | 0.0038 | 0.0050 | 0.0062 | 60% |
| Ti–O | 2.107 | 1 | 0.0033 | 0.0038 | 0.0049 | 0.0064 | 0.0088 | 0.0113 | 37% |
| Ti–O | 2.142 | 1 | 0.0032 | 0.0037 | 0.0049 | 0.0064 | 0.0088 | 0.0114 | 35% |
| Ge–O | 1.707 | 1 | 0.0016 | 0.0016 | 0.0016 | 0.0017 | 0.0019 | 0.0022 | 82% |
| Ge–O | 1.715 | 1 | 0.0016 | 0.0016 | 0.0017 | 0.0017 | 0.0020 | 0.0023 | 85% |
| Ge–O | 1.720 | 1 | 0.0017 | 0.0017 | 0.0017 | 0.0018 | 0.0020 | 0.0023 | 81% |
| Ge–O | 1.722 | 1 | 0.0017 | 0.0017 | 0.0017 | 0.0018 | 0.0020 | 0.0024 | 82% |
| Ge–O | 1.742 | 1 | 0.0018 | 0.0018 | 0.0018 | 0.0019 | 0.0022 | 0.0026 | 83% |
| Ge–O | 1.750 | 1 | 0.0018 | 0.0018 | 0.0018 | 0.0020 | 0.0023 | 0.0027 | 80% |
| Ge–O | 1.774 | 1 | 0.0019 | 0.0019 | 0.0020 | 0.0021 | 0.0025 | 0.0030 | 80% |
| Ge–O | 1.785 | 1 | 0.0020 | 0.0020 | 0.0021 | 0.0022 | 0.0027 | 0.0032 | 79% |
| Ge–O | 1.804 | 1 | 0.0020 | 0.0020 | 0.0022 | 0.0025 | 0.0030 | 0.0037 | 75% |
| Ge–O | 1.815 | 1 | 0.0021 | 0.0021 | 0.0022 | 0.0025 | 0.0030 | 0.0037 | 75% |
| Ge–O | 1.818 | 1 | 0.0021 | 0.0021 | 0.0022 | 0.0025 | 0.0031 | 0.0037 | 70% |
| Ge–O | 1.822 | 1 | 0.0021 | 0.0021 | 0.0024 | 0.0027 | 0.0034 | 0.0041 | 72% |
| Zr–O | 1.986 | 1 | 0.0021 | 0.0022 | 0.0024 | 0.0028 | 0.0034 | 0.0043 | 63% |
| Zr–O | 2.007 | 1 | 0.0023 | 0.0023 | 0.0026 | 0.0029 | 0.0037 | 0.0046 | 61% |
| Zr–O | 2.068 | 1 | 0.0025 | 0.0026 | 0.0030 | 0.0037 | 0.0048 | 0.0060 | 53% |
| Zr–O | 2.073 | 1 | 0.0023 | 0.0024 | 0.0028 | 0.0034 | 0.0044 | 0.0055 | 62% |
| Zr–O | 2.091 | 1 | 0.0025 | 0.0026 | 0.0031 | 0.0037 | 0.0048 | 0.0061 | 50% |
| Zr–O | 2.097 | 1 | 0.0025 | 0.0026 | 0.0031 | 0.0037 | 0.0049 | 0.0062 | 50% |
| Zr–O | 2.101 | 1 | 0.0024 | 0.0025 | 0.0031 | 0.0038 | 0.0050 | 0.0064 | 60% |
| Zr–O | 2.127 | 1 | 0.0024 | 0.0026 | 0.0031 | 0.0038 | 0.0051 | 0.0064 | 54% |
| Zr–O | 2.137 | 1 | 0.0027 | 0.0029 | 0.0035 | 0.0044 | 0.0059 | 0.0075 | 56% |
| Zr–O | 2.141 | 1 | 0.0026 | 0.0028 | 0.0034 | 0.0043 | 0.0057 | 0.0073 | 48% |
| Zr–O | 2.150 | 1 | 0.0026 | 0.0028 | 0.0035 | 0.0044 | 0.0060 | 0.0076 | 47% |
| Zr–O | 2.176 | 1 | 0.0027 | 0.0029 | 0.0036 | 0.0046 | 0.0062 | 0.0079 | 51% |
| Ba–O | 2.592 | 1 | 0.0039 | 0.0044 | 0.0060 | 0.0080 | 0.0113 | 0.0147 | 54% |
| Ba–O | 2.594 | 1 | 0.0034 | 0.0044 | 0.0066 | 0.0090 | 0.0129 | 0.0168 | 53% |
| Ba–O | 2.594 | 1 | 0.0039 | 0.0043 | 0.0058 | 0.0077 | 0.0108 | 0.0141 | 59% |
| Ba–O | 2.603 | 1 | 0.0038 | 0.0046 | 0.0067 | 0.0091 | 0.0130 | 0.0170 | 52% |
| Ba–O | 2.623 | 1 | 0.0035 | 0.0042 | 0.0059 | 0.0080 | 0.0113 | 0.0147 | 53% |
| Ba–O | 2.638 | 1 | 0.0034 | 0.0039 | 0.0053 | 0.0070 | 0.0098 | 0.0128 | 49% |
| Ba–O | 2.639 | 1 | 0.0043 | 0.0048 | 0.0065 | 0.0087 | 0.0124 | 0.0161 | 51% |
| Ba–O | 2.645 | 1 | 0.0043 | 0.0047 | 0.0064 | 0.0086 | 0.0121 | 0.0158 | 50% |
| Ba–O | 2.646 | 1 | 0.0033 | 0.0044 | 0.0068 | 0.0094 | 0.0134 | 0.0176 | 42% |
| Ba–O | 2.652 | 1 | 0.0040 | 0.0045 | 0.0062 | 0.0083 | 0.0118 | 0.0154 | 42% |
| Ba–O | 2.665 | 1 | 0.0042 | 0.0049 | 0.0069 | 0.0094 | 0.0133 | 0.0174 | 51% |
| Ba–O | 2.678 | 1 | 0.0042 | 0.0049 | 0.0068 | 0.0092 | 0.0130 | 0.0170 | 49% |
| Ba–O | 2.678 | 1 | 0.0042 | 0.0053 | 0.0079 | 0.0109 | 0.0157 | 0.0206 | 43% |
| Ba–O | 2.684 | 1 | 0.0050 | 0.0059 | 0.0086 | 0.0119 | 0.0171 | 0.0224 | 45% |
| Ba–O | 2.692 | 1 | 0.0044 | 0.0051 | 0.0072 | 0.0098 | 0.0140 | 0.0183 | 45% |
| Ba–O | 2.697 | 1 | 0.0044 | 0.0053 | 0.0076 | 0.0104 | 0.0148 | 0.0194 | 41% |
| Ba–O | 2.720 | 1 | 0.0037 | 0.0044 | 0.0061 | 0.0082 | 0.0117 | 0.0152 | 42% |
| Ba–O | 2.722 | 1 | 0.0053 | 0.0066 | 0.0098 | 0.0137 | 0.0198 | 0.0260 | 48% |
| Ba–O | 2.726 | 1 | 0.0047 | 0.0054 | 0.0076 | 0.0103 | 0.0148 | 0.0193 | 37% |
| Ba–O | 2.733 | 1 | 0.0046 | 0.0058 | 0.0086 | 0.0120 | 0.0172 | 0.0226 | 29% |
| Ba–O | 2.736 | 1 | 0.0042 | 0.0056 | 0.0086 | 0.0120 | 0.0173 | 0.0227 | 30% |
| Ba–O | 2.741 | 1 | 0.0055 | 0.0065 | 0.0096 | 0.0132 | 0.0191 | 0.0251 | 33% |
| Ba–O | 2.744 | 1 | 0.0047 | 0.0057 | 0.0084 | 0.0115 | 0.0165 | 0.0217 | 51% |
| Ba–O | 2.751 | 1 | 0.0056 | 0.0067 | 0.0100 | 0.0139 | 0.0201 | 0.0265 | 41% |
| Ba–O | 2.760 | 1 | 0.0045 | 0.0057 | 0.0084 | 0.0116 | 0.0166 | 0.0218 | 41% |
| Ba–O | 2.767 | 1 | 0.0047 | 0.0058 | 0.0085 | 0.0117 | 0.0169 | 0.0222 | 38% |
| Ba–O | 2.768 | 1 | 0.0055 | 0.0077 | 0.0123 | 0.0175 | 0.0255 | 0.0336 | 45% |
| Ba–O | 2.770 | 1 | 0.0051 | 0.0062 | 0.0092 | 0.0127 | 0.0183 | 0.0241 | 42% |
| Ba–O | 2.774 | 1 | 0.0048 | 0.0058 | 0.0084 | 0.0115 | 0.0165 | 0.0217 | 37% |
| Ba–O | 2.775 | 1 | 0.0050 | 0.0065 | 0.0099 | 0.0139 | 0.0201 | 0.0264 | 35% |
| Ba–O | 2.782 | 1 | 0.0050 | 0.0060 | 0.0087 | 0.0120 | 0.0173 | 0.0227 | 36% |
| Ba–O | 2.782 | 1 | 0.0050 | 0.0065 | 0.0101 | 0.0141 | 0.0205 | 0.0270 | 26% |
| Ba–O | 2.786 | 1 | 0.0050 | 0.0066 | 0.0101 | 0.0141 | 0.0204 | 0.0269 | 29% |
| Ba–O | 2.795 | 1 | 0.0057 | 0.0069 | 0.0103 | 0.0144 | 0.0209 | 0.0275 | 30% |
| Ba–O | 2.797 | 1 | 0.0053 | 0.0067 | 0.0102 | 0.0142 | 0.0206 | 0.0271 | 26% |
| Ba–O | 2.801 | 1 | 0.0049 | 0.0060 | 0.0089 | 0.0124 | 0.0178 | 0.0234 | 30% |
| Ba–O | 2.814 | 1 | 0.0055 | 0.0078 | 0.0125 | 0.0176 | 0.0257 | 0.0339 | 30% |
| Ba–O | 2.814 | 1 | 0.0049 | 0.0064 | 0.0098 | 0.0136 | 0.0197 | 0.0260 | 16% |
| Ba–O | 2.819 | 1 | 0.0050 | 0.0060 | 0.0088 | 0.0122 | 0.0175 | 0.0230 | 30% |
| Ba–O | 2.821 | 1 | 0.0060 | 0.0077 | 0.0119 | 0.0167 | 0.0244 | 0.0321 | 25% |
| Ba–O | 2.828 | 1 | 0.0053 | 0.0065 | 0.0099 | 0.0137 | 0.0199 | 0.0261 | 32% |
| Ba–O | 2.840 | 1 | 0.0055 | 0.0067 | 0.0101 | 0.0141 | 0.0204 | 0.0268 | 30% |
| Ba–O | 2.843 | 1 | 0.0056 | 0.0072 | 0.0110 | 0.0155 | 0.0224 | 0.0296 | 25% |
| Ba–O | 2.845 | 1 | 0.0055 | 0.0070 | 0.0107 | 0.0150 | 0.0217 | 0.0286 | 29% |
| Ba–O | 2.853 | 1 | 0.0055 | 0.0069 | 0.0104 | 0.0146 | 0.0211 | 0.0278 | 26% |
| Ba–O | 2.858 | 1 | 0.0065 | 0.0087 | 0.0140 | 0.0199 | 0.0291 | 0.0384 | 23% |
| Ba–O | 2.860 | 1 | 0.0051 | 0.0061 | 0.0089 | 0.0123 | 0.0177 | 0.0232 | 32% |
| Ba–O | 2.862 | 1 | 0.0059 | 0.0076 | 0.0118 | 0.0167 | 0.0243 | 0.0320 | 15% |
| Ba–O | 2.864 | 1 | 0.0055 | 0.0070 | 0.0108 | 0.0151 | 0.0220 | 0.0289 | 29% |
| Ba–O | 2.866 | 1 | 0.0051 | 0.0063 | 0.0095 | 0.0133 | 0.0191 | 0.0252 | 27% |
| Ba–O | 2.866 | 1 | 0.0060 | 0.0082 | 0.0130 | 0.0185 | 0.0270 | 0.0356 | 25% |
| Ba–O | 2.870 | 1 | 0.0061 | 0.0082 | 0.0129 | 0.0183 | 0.0268 | 0.0353 | 33% |
| Ba–O | 2.877 | 1 | 0.0058 | 0.0084 | 0.0136 | 0.0193 | 0.0282 | 0.0372 | 19% |
| Ba–O | 2.878 | 1 | 0.0059 | 0.0080 | 0.0126 | 0.0178 | 0.0260 | 0.0343 | 28% |
| Ba–O | 2.884 | 1 | 0.0060 | 0.0083 | 0.0134 | 0.0190 | 0.0277 | 0.0366 | 36% |
| Ba–O | 2.885 | 1 | 0.0052 | 0.0065 | 0.0097 | 0.0136 | 0.0196 | 0.0258 | 28% |
| Ba–O | 2.885 | 1 | 0.0054 | 0.0069 | 0.0105 | 0.0147 | 0.0213 | 0.0281 | 25% |
| Ba–O | 2.886 | 1 | 0.0056 | 0.0072 | 0.0111 | 0.0155 | 0.0226 | 0.0297 | 16% |
| Ba–O | 2.888 | 1 | 0.0057 | 0.0074 | 0.0114 | 0.0161 | 0.0234 | 0.0308 | 17% |
| Ba–O | 2.892 | 1 | 0.0055 | 0.0071 | 0.0110 | 0.0154 | 0.0224 | 0.0295 | 22% |
| Ba–O | 2.897 | 1 | 0.0057 | 0.0073 | 0.0114 | 0.0160 | 0.0232 | 0.0306 | 19% |
| Ba–O | 2.898 | 1 | 0.0060 | 0.0085 | 0.0137 | 0.0194 | 0.0284 | 0.0375 | 18% |
| Ba–O | 2.898 | 1 | 0.0055 | 0.0071 | 0.0109 | 0.0153 | 0.0223 | 0.0293 | 27% |
| Ba–O | 2.901 | 1 | 0.0068 | 0.0099 | 0.0164 | 0.0235 | 0.0344 | 0.0456 | 15% |
| Ba–O | 2.909 | 1 | 0.0052 | 0.0066 | 0.0100 | 0.0139 | 0.0201 | 0.0264 | 19% |
| Ba–O | 2.911 | 1 | 0.0067 | 0.0112 | 0.0192 | 0.0277 | 0.0408 | 0.0541 | 18% |
| Ba–O | 2.915 | 1 | 0.0062 | 0.0084 | 0.0134 | 0.0190 | 0.0277 | 0.0365 | 17% |
| Ba–O | 2.915 | 1 | 0.0057 | 0.0074 | 0.0114 | 0.0161 | 0.0234 | 0.0308 | 25% |
| Ba–O | 2.917 | 1 | 0.0057 | 0.0077 | 0.0123 | 0.0174 | 0.0253 | 0.0334 | 13% |
| Ba–O | 2.918 | 1 | 0.0054 | 0.0071 | 0.0110 | 0.0154 | 0.0223 | 0.0294 | 11% |
| Ba–O | 2.923 | 1 | 0.0071 | 0.0102 | 0.0168 | 0.0241 | 0.0354 | 0.0469 | 14% |
| Ba–O | 2.925 | 1 | 0.0060 | 0.0078 | 0.0123 | 0.0173 | 0.0253 | 0.0333 | 15% |
| Ba–O | 2.928 | 1 | 0.0075 | 0.0128 | 0.0222 | 0.0322 | 0.0475 | 0.0630 | 5% |
| Ba–O | 2.949 | 1 | 0.0061 | 0.0084 | 0.0135 | 0.0192 | 0.0280 | 0.0369 | 11% |
| Ba–O | 2.951 | 1 | 0.0076 | 0.0115 | 0.0194 | 0.0281 | 0.0413 | 0.0547 | 6% |
| Ba–O | 2.955 | 1 | 0.0058 | 0.0077 | 0.0121 | 0.0170 | 0.0248 | 0.0327 | 15% |
| Ba–O | 2.961 | 1 | 0.0072 | 0.0105 | 0.0174 | 0.0249 | 0.0367 | 0.0485 | 29% |
| Ba–O | 2.962 | 1 | 0.0058 | 0.0078 | 0.0122 | 0.0173 | 0.0251 | 0.0332 | 19% |
| Ba–O | 2.966 | 1 | 0.0076 | 0.0114 | 0.0192 | 0.0278 | 0.0409 | 0.0541 | 9% |
| Ba–O | 2.979 | 1 | 0.0061 | 0.0080 | 0.0126 | 0.0178 | 0.0259 | 0.0342 | 8% |
| Ba–O | 2.982 | 1 | 0.0059 | 0.0080 | 0.0125 | 0.0177 | 0.0258 | 0.0341 | 12% |
| Ba–O | 2.986 | 1 | 0.0061 | 0.0081 | 0.0128 | 0.0182 | 0.0265 | 0.0349 | 17% |
| Ba–O | 2.987 | 1 | 0.0060 | 0.0079 | 0.0125 | 0.0177 | 0.0258 | 0.0341 | 9% |
| Ba–O | 2.999 | 1 | 0.0060 | 0.0087 | 0.0141 | 0.0200 | 0.0293 | 0.0387 | 13% |
| Ba–O | 3.004 | 1 | 0.0067 | 0.0095 | 0.0155 | 0.0222 | 0.0325 | 0.0430 | 6% |
| Ba–O | 3.006 | 1 | 0.0052 | 0.0066 | 0.0101 | 0.0141 | 0.0204 | 0.0268 | 23% |
| Ba–O | 3.006 | 1 | 0.0092 | 0.0195 | 0.0356 | 0.0524 | 0.0778 | 0.1034 | −17% |
| Ba–O | 3.007 | 1 | 0.0057 | 0.0076 | 0.0120 | 0.0169 | 0.0245 | 0.0324 | 13% |
| Ba–O | 3.010 | 1 | 0.0074 | 0.0107 | 0.0178 | 0.0256 | 0.0377 | 0.0499 | 5% |
| Ba–O | 3.013 | 1 | 0.0082 | 0.0132 | 0.0228 | 0.0332 | 0.0490 | 0.0650 | −3% |
| Ba–O | 3.015 | 1 | 0.0062 | 0.0090 | 0.0148 | 0.0211 | 0.0308 | 0.0408 | 6% |
| Ba–O | 3.016 | 1 | 0.0062 | 0.0086 | 0.0138 | 0.0197 | 0.0287 | 0.0380 | 13% |
| Ba–O | 3.018 | 1 | 0.0054 | 0.0070 | 0.0109 | 0.0152 | 0.0221 | 0.0291 | 13% |
| Ba–O | 3.019 | 1 | 0.0059 | 0.0083 | 0.0134 | 0.0191 | 0.0279 | 0.0368 | 6% |
| Ba–O | 3.034 | 1 | 0.0081 | 0.0129 | 0.0221 | 0.0321 | 0.0474 | 0.0628 | −2% |
| Ba–O | 3.054 | 1 | 0.0057 | 0.0081 | 0.0130 | 0.0184 | 0.0269 | 0.0354 | 8% |
| Ba–O | 3.058 | 1 | 0.0082 | 0.0126 | 0.0214 | 0.0310 | 0.0458 | 0.0607 | −7% |
| Ba–O | 3.062 | 1 | 0.0061 | 0.0085 | 0.0138 | 0.0196 | 0.0286 | 0.0378 | 13% |
| Ba–O | 3.067 | 1 | 0.0061 | 0.0084 | 0.0134 | 0.0191 | 0.0279 | 0.0369 | 11% |
| Ba–O | 3.083 | 1 | 0.0064 | 0.0092 | 0.0151 | 0.0216 | 0.0316 | 0.0417 | 2% |
| Ba–O | 3.089 | 1 | 0.0056 | 0.0075 | 0.0117 | 0.0166 | 0.0241 | 0.0318 | 8% |
| Ba–O | 3.100 | 1 | 0.0065 | 0.0099 | 0.0165 | 0.0236 | 0.0347 | 0.0459 | −3% |
| Ba–O | 3.103 | 1 | 0.0087 | 0.0148 | 0.0259 | 0.0377 | 0.0559 | 0.0741 | −9% |
| Ba–O | 3.104 | 1 | 0.0086 | 0.0169 | 0.0304 | 0.0446 | 0.0661 | 0.0878 | −8% |
| Ba–O | 3.105 | 1 | 0.0067 | 0.0095 | 0.0156 | 0.0223 | 0.0328 | 0.0433 | 10% |
| Ba–O | 3.123 | 1 | 0.0070 | 0.0103 | 0.0172 | 0.0247 | 0.0364 | 0.0481 | −7% |
| Ba–O | 3.125 | 1 | 0.0065 | 0.0096 | 0.0158 | 0.0227 | 0.0333 | 0.0440 | 1% |
| Ba–O | 3.132 | 1 | 0.0058 | 0.0076 | 0.0120 | 0.0169 | 0.0246 | 0.0325 | 9% |
| Ba–O | 3.145 | 1 | 0.0069 | 0.0100 | 0.0166 | 0.0238 | 0.0349 | 0.0462 | 7% |
| Ba–O | 3.177 | 1 | 0.0067 | 0.0110 | 0.0188 | 0.0272 | 0.0400 | 0.0530 | −1% |
| Ba–O | 3.181 | 1 | 0.0063 | 0.0090 | 0.0146 | 0.0208 | 0.0304 | 0.0402 | −6% |
| Ba–O | 3.183 | 1 | 0.0078 | 0.0120 | 0.0204 | 0.0295 | 0.0435 | 0.0576 | −13% |
| Ba–O | 3.192 | 1 | 0.0075 | 0.0129 | 0.0225 | 0.0326 | 0.0482 | 0.0638 | −14% |
| Ba–O | 3.199 | 1 | 0.0075 | 0.0125 | 0.0214 | 0.0310 | 0.0457 | 0.0606 | −15% |
| Ba–O | 3.213 | 1 | 0.0074 | 0.0117 | 0.0200 | 0.0290 | 0.0427 | 0.0565 | −4% |
| Ba–O | 3.219 | 1 | 0.0087 | 0.0151 | 0.0267 | 0.0389 | 0.0576 | 0.0764 | −12% |
| Ba–O | 3.240 | 1 | 0.0053 | 0.0077 | 0.0123 | 0.0175 | 0.0255 | 0.0336 | 2% |
| Ba–O | 3.242 | 1 | 0.0062 | 0.0090 | 0.0148 | 0.0211 | 0.0310 | 0.0409 | 3% |
| Ba–O | 3.245 | 1 | 0.0126 | 0.0325 | 0.0616 | 0.0914 | 0.1363 | 0.1814 | −27% |
| Ba–O | 3.249 | 1 | 0.0053 | 0.0073 | 0.0115 | 0.0162 | 0.0236 | 0.0311 | 1% |
| Ba–O | 3.276 | 1 | 0.0075 | 0.0119 | 0.0202 | 0.0292 | 0.0431 | 0.0570 | −11% |
| Ba–O | 3.278 | 1 | 0.0075 | 0.0126 | 0.0217 | 0.0315 | 0.0464 | 0.0616 | −19% |
| Ba–O | 3.282 | 1 | 0.0068 | 0.0105 | 0.0176 | 0.0253 | 0.0371 | 0.0492 | −3% |
| Ba–O | 3.285 | 1 | 0.0057 | 0.0087 | 0.0143 | 0.0204 | 0.0298 | 0.0394 | 2% |
| Ba–O | 3.307 | 1 | 0.0076 | 0.0125 | 0.0216 | 0.0313 | 0.0462 | 0.0612 | −3% |
| Ba–O | 3.323 | 1 | 0.0080 | 0.0146 | 0.0258 | 0.0377 | 0.0557 | 0.0740 | −19% |
| Ba–O | 3.330 | 1 | 0.0095 | 0.0189 | 0.0341 | 0.0501 | 0.0744 | 0.0988 | −27% |
| Ba–O | 3.363 | 1 | 0.0079 | 0.0137 | 0.0239 | 0.0348 | 0.0515 | 0.0683 | −6% |
| Ba–O | 3.402 | 1 | 0.0065 | 0.0096 | 0.0159 | 0.0227 | 0.0333 | 0.0441 | −2% |
| Ba–O | 3.424 | 1 | 0.0100 | 0.0216 | 0.0397 | 0.0585 | 0.0870 | 0.1157 | −30% |
| Ba–O | 3.435 | 1 | 0.0085 | 0.0145 | 0.0253 | 0.0369 | 0.0546 | 0.0724 | −18% |
| Ba–O | 3.442 | 1 | 0.0078 | 0.0123 | 0.0210 | 0.0304 | 0.0449 | 0.0595 | −13% |
| Ba–O | 3.447 | 1 | 0.0067 | 0.0103 | 0.0172 | 0.0247 | 0.0363 | 0.0481 | −5% |
| Ba–O | 3.495 | 1 | 0.0061 | 0.0092 | 0.0151 | 0.0216 | 0.0316 | 0.0418 | 1% |
| Pb–O | 1.988 | 1 | 0.0019 | 0.0019 | 0.0020 | 0.0022 | 0.0027 | 0.0032 | 77% |
| Pb–O | 2.034 | 1 | 0.0020 | 0.0020 | 0.0022 | 0.0025 | 0.0032 | 0.0039 | 71% |
| Pb–O | 2.168 | 1 | 0.0023 | 0.0025 | 0.0031 | 0.0039 | 0.0051 | 0.0065 | 55% |
| Pb–O | 2.212 | 1 | 0.0026 | 0.0029 | 0.0035 | 0.0045 | 0.0061 | 0.0077 | 52% |
| Pb–O | 2.224 | 1 | 0.0025 | 0.0030 | 0.0039 | 0.0051 | 0.0069 | 0.0089 | 54% |
| Pb–O | 2.229 | 1 | 0.0026 | 0.0030 | 0.0041 | 0.0053 | 0.0073 | 0.0094 | 48% |
| Pb–O | 2.324 | 1 | 0.0030 | 0.0039 | 0.0059 | 0.0081 | 0.0115 | 0.0150 | 36% |
| Pb–O | 2.347 | 1 | 0.0029 | 0.0039 | 0.0059 | 0.0080 | 0.0114 | 0.0149 | 30% |
| Pb–O | 2.399 | 1 | 0.0036 | 0.0061 | 0.0102 | 0.0145 | 0.0212 | 0.0279 | 15% |
| Pb–O | 2.533 | 1 | 0.0033 | 0.0047 | 0.0072 | 0.0100 | 0.0143 | 0.0187 | 17% |
| Pb–O | 2.642 | 1 | 0.0036 | 0.0051 | 0.0079 | 0.0111 | 0.0160 | 0.0210 | 19% |
| Ba–Si | 3.201 | 1 | 0.0023 | 0.0029 | 0.0044 | 0.0060 | 0.0086 | 0.0113 | 47% |
| Ba–Si | 3.251 | 1 | 0.0024 | 0.0032 | 0.0050 | 0.0069 | 0.0099 | 0.0130 | 45% |
| Ba–Si | 3.294 | 1 | 0.0025 | 0.0034 | 0.0053 | 0.0074 | 0.0108 | 0.0141 | 39% |
| Ba–Si | 3.373 | 1 | 0.0026 | 0.0035 | 0.0055 | 0.0078 | 0.0112 | 0.0148 | 36% |
| Ba–Si | 3.384 | 1 | 0.0024 | 0.0031 | 0.0047 | 0.0065 | 0.0094 | 0.0123 | 51% |
| Ba–Si | 3.390 | 1 | 0.0024 | 0.0031 | 0.0046 | 0.0064 | 0.0092 | 0.0121 | 51% |
| Ba–Si | 3.399 | 1 | 0.0024 | 0.0032 | 0.0048 | 0.0067 | 0.0097 | 0.0127 | 48% |
| Ba–Si | 3.404 | 1 | 0.0026 | 0.0037 | 0.0059 | 0.0083 | 0.0120 | 0.0158 | 40% |
| Ba–Si | 3.413 | 1 | 0.0027 | 0.0039 | 0.0063 | 0.0089 | 0.0129 | 0.0171 | 28% |
| Ba–Si | 3.478 | 1 | 0.0029 | 0.0049 | 0.0083 | 0.0119 | 0.0174 | 0.0230 | 23% |
| Ba–Si | 3.480 | 1 | 0.0031 | 0.0049 | 0.0082 | 0.0117 | 0.0172 | 0.0227 | 23% |
| Ba–Si | 3.512 | 1 | 0.0028 | 0.0043 | 0.0070 | 0.0099 | 0.0145 | 0.0191 | 31% |
| Ba–Si | 3.515 | 1 | 0.0031 | 0.0051 | 0.0086 | 0.0124 | 0.0181 | 0.0240 | 30% |
| Ba–Si | 3.548 | 1 | 0.0033 | 0.0061 | 0.0107 | 0.0155 | 0.0229 | 0.0303 | 16% |
| Ba–Si | 3.584 | 1 | 0.0030 | 0.0049 | 0.0082 | 0.0117 | 0.0172 | 0.0227 | 28% |
| Ba–Si | 3.617 | 1 | 0.0032 | 0.0055 | 0.0095 | 0.0138 | 0.0202 | 0.0268 | 23% |
| Ba–Si | 3.617 | 1 | 0.0033 | 0.0056 | 0.0097 | 0.0139 | 0.0205 | 0.0271 | 30% |
| Ba–Si | 3.756 | 1 | 0.0034 | 0.0063 | 0.0111 | 0.0161 | 0.0237 | 0.0313 | 13% |
| Ba–Si | 3.873 | 1 | 0.0029 | 0.0042 | 0.0067 | 0.0095 | 0.0139 | 0.0183 | 28% |
| Ba–Si | 3.888 | 1 | 0.0027 | 0.0042 | 0.0068 | 0.0097 | 0.0141 | 0.0186 | 28% |
| Ba–Si | 3.910 | 1 | 0.0038 | 0.0071 | 0.0127 | 0.0185 | 0.0273 | 0.0362 | 0% |
| Ba–Si | 3.948 | 1 | 0.0026 | 0.0037 | 0.0058 | 0.0081 | 0.0117 | 0.0154 | 36% |
| Ba–Si | 4.049 | 1 | 0.0028 | 0.0042 | 0.0068 | 0.0097 | 0.0141 | 0.0186 | 24% |
| Ba–Si | 4.209 | 1 | 0.0026 | 0.0036 | 0.0057 | 0.0080 | 0.0115 | 0.0152 | 36% |

Where a shell is narrow, a measurement sees its thermal σ² and the static variance of its lengths added together. By kind, and split at any gap of over 0.2 Å, these are:

| Pair | Contacts in the primitive cell | Mean length (Å) | Static variance (Å²) | Thermal σ² at 20 K (Å²) | At 300 K | Range of lengths (Å) | Range of σ² at 300 K |
| --- | --- | --- | --- | --- | --- | --- | --- |
| O–O | 1 | 1.460 | 0.0000 | 0.0023 | 0.0024 | 1.460 to 1.460 | 0.0024 to 0.0024 |
| Si–O | 12 | 1.639 | 0.0009 | 0.0019 | 0.0020 | 1.597 to 1.693 | 0.0018 to 0.0024 |
| Ti–O | 10 | 1.935 | 0.0177 | 0.0026 | 0.0037 | 1.734 to 2.142 | 0.0020 to 0.0064 |
| Ge–O | 12 | 1.765 | 0.0018 | 0.0018 | 0.0021 | 1.707 to 1.822 | 0.0017 to 0.0027 |
| Zr–O | 12 | 2.096 | 0.0029 | 0.0025 | 0.0038 | 1.986 to 2.176 | 0.0028 to 0.0046 |
| Ba–O | 134 | 2.952 | 0.0453 | 0.0060 | 0.0200 | 2.592 to 3.495 | 0.0070 to 0.0914 |
| Pb–O | 11 | 2.282 | 0.0349 | 0.0027 | 0.0068 | 1.988 to 2.642 | 0.0022 to 0.0145 |
| Ba–Si | 24 | 3.587 | 0.0686 | 0.0028 | 0.0102 | 3.201 to 4.209 | 0.0060 to 0.0185 |

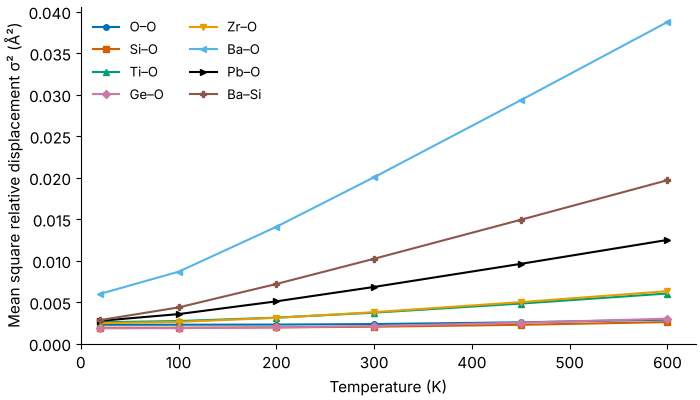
The mean σ² of each kind of near contact in ordering F3-1. A stiff bond has a small value that rises slowly.

#### Pair distribution

Every pair within 13.5 Å adds a Gaussian of variance σ² at its distance. With ρᵢⱼ(r) the pairs of two elements per Å and per atom, each counted from both of its atoms, ρ the atoms per Å³ and w an element's weight, G(r) = Σ wᵢ·wⱼ·ρᵢⱼ(r)/(⟨w⟩²·r) − 4πr·ρ. Here ρ = 1/14.578. For X-rays w is taken as the atomic number, and for neutrons it is the natural element's scattering length in pymatgen's table. That length is negative for Ti, whose pairs with the other elements give negative peaks. At 300 K, in 1/Å²:

| r (Å) | X-rays | neutrons |
| --- | --- | --- |
| 1.20 | −1.03 | −1.03 |
| 1.30 | −1.12 | −1.12 |
| 1.40 | −1.20 | −1.11 |
| 1.50 | −1.27 | −1.11 |
| 1.60 | −1.05 | −0.15 |
| 1.70 | −0.73 | 0.67 |
| 1.80 | −0.88 | −0.10 |
| 1.90 | −1.35 | −1.57 |
| 2.00 | −1.03 | −0.80 |
| 2.10 | −0.94 | −0.43 |
| 2.20 | −1.13 | −0.73 |
| 2.30 | −1.57 | −1.45 |
| 2.40 | −1.77 | −1.74 |
| 2.50 | −1.61 | −1.37 |
| 2.60 | −0.88 | 0.45 |
| 2.70 | −0.18 | 2.23 |
| 2.80 | 0.13 | 3.08 |
| 2.90 | 0.00 | 3.02 |
| 3.00 | −0.49 | 2.19 |
| 3.10 | −0.97 | 1.00 |
| 3.20 | −0.93 | −0.02 |
| 3.30 | −0.61 | −0.63 |
| 3.40 | 0.35 | −0.98 |
| 3.50 | 2.26 | −0.85 |
| 3.60 | 3.91 | −0.71 |
| 3.70 | 4.38 | −0.68 |
| 3.80 | 3.27 | −0.74 |
| 3.90 | 1.98 | −0.87 |
| 4.00 | 1.43 | −1.11 |
| 4.10 | 1.47 | −1.04 |
| 4.20 | 1.29 | −0.90 |
| 4.30 | 0.07 | −0.82 |
| 4.40 | −0.89 | −0.39 |
| 4.50 | −0.99 | 0.32 |
| 4.60 | −1.05 | 0.73 |
| 4.70 | −1.19 | 0.85 |
| 4.80 | −1.20 | 1.01 |
| 4.90 | −1.21 | 1.17 |
| 5.00 | −1.41 | 1.19 |
| 5.10 | −1.65 | 1.02 |
| 5.20 | −1.73 | 0.68 |
| 5.30 | −1.77 | 0.22 |
| 5.40 | −1.85 | −0.16 |
| 5.50 | −1.65 | −0.27 |
| 5.60 | −1.06 | −0.24 |
| 5.70 | −0.52 | −0.41 |
| 5.80 | 0.06 | −0.54 |
| 5.90 | 0.36 | −0.48 |
| 6.00 | 0.49 | −0.31 |
| 6.10 | 0.39 | −0.08 |
| 6.20 | −0.01 | −0.01 |
| 6.30 | −0.20 | 0.09 |
| 6.40 | −0.17 | 0.11 |
| 6.50 | 0.00 | −0.02 |
| 6.60 | 0.29 | −0.20 |
| 6.70 | 0.96 | −0.25 |
| 6.80 | 2.52 | −0.08 |
| 6.90 | 4.52 | 0.17 |
| 7.00 | 5.34 | 0.31 |
| 7.10 | 4.19 | 0.17 |
| 7.20 | 2.24 | −0.16 |
| 7.30 | 0.62 | −0.49 |
| 7.40 | −0.50 | −0.49 |
| 7.50 | −1.16 | −0.08 |
| 7.60 | −1.50 | 0.44 |
| 7.70 | −1.81 | 0.79 |
| 7.80 | −2.22 | 0.85 |
| 7.90 | −2.68 | 0.51 |
| 8.00 | −3.01 | −0.04 |

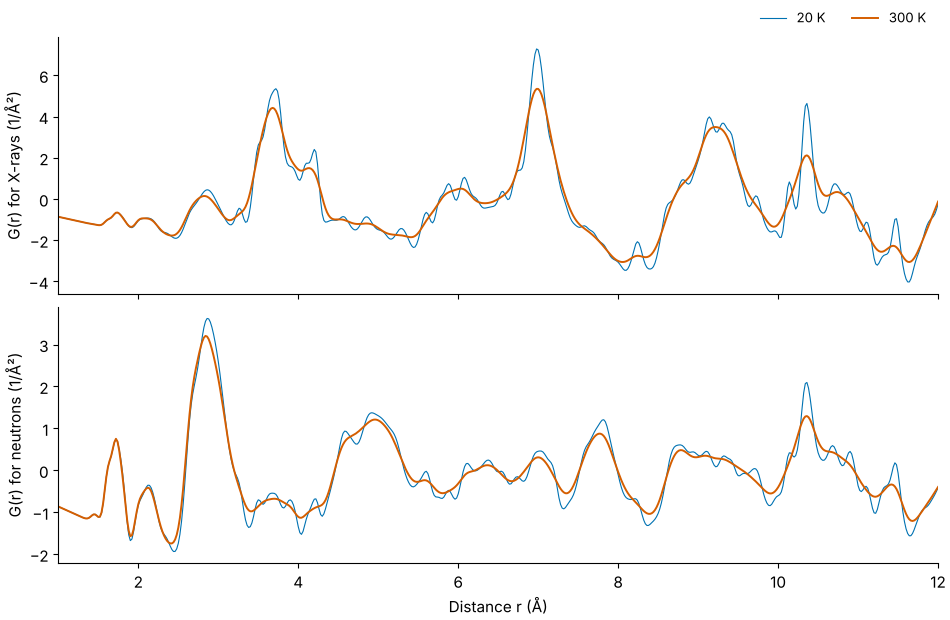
The reduced pair distribution function of ordering F3-1 at 20 and 300 K, weighted for X-rays and for neutrons. The peaks' widths come from harmonic vibration alone, with no instrument's blur.

#### Kinetic energies and isotopes

An atom's kinetic energy K is half of its share of every mode's energy, and its mean force constant is its mass times its mean square angular frequency. K exceeds the classical 3kT/2 by an amount that, when hot, goes as the force constant over the mass, so among one element's sites the stiffest draws the heavy isotopes most. Modes too soft to count elsewhere are given their classical energy here. For a nominal isotope one unit heavier than the element's mean mass m, whether or not it has one, ln β = (K/kT − 3/2)/(m + 1), to first order in the mass. For the first site below at 300 K that is (51.383/25.852 − 1.5)/(16.00 + 1) = 28.68×10⁻³. Between two phases at equilibrium the difference of their 1000 ln β is the vibrational part of the fractionation, per thousand. In the heaviest elements the nucleus's size matters more.

| Element | Atoms | Nearest neighbour (Å) | K at 20 K (meV) | K at 300 K | K at 600 K | Force constant (N/m) | 1000 ln β at 300 K | At 600 K |
| --- | --- | --- | --- | --- | --- | --- | --- | --- |
| O | 1 | 1.776 | 35.011 | 51.383 | 84.519 | 184 | 28.68 | 7.92 |
| O | 1 | 1.690 | 40.127 | 54.520 | 86.337 | 233 | 35.82 | 9.99 |
| O | 1 | 1.785 | 35.367 | 51.226 | 84.358 | 179 | 28.33 | 7.74 |
| O | 1 | 2.068 | 34.497 | 50.450 | 83.895 | 166 | 26.56 | 7.21 |
| O | 1 | 1.845 | 37.483 | 52.086 | 84.830 | 191 | 30.28 | 8.28 |
| O | 1 | 1.693 | 40.317 | 54.815 | 86.543 | 239 | 36.49 | 10.22 |
| O | 1 | 1.774 | 35.294 | 51.655 | 84.656 | 187 | 29.30 | 8.08 |
| O | 1 | 2.007 | 32.385 | 49.639 | 83.465 | 155 | 24.71 | 6.72 |
| O | 1 | 1.460 | 39.609 | 54.261 | 86.319 | 234 | 35.23 | 9.97 |
| O | 1 | 1.610 | 41.076 | 56.006 | 87.428 | 266 | 39.20 | 11.23 |
| O | 1 | 2.034 | 31.248 | 49.140 | 83.181 | 147 | 23.58 | 6.40 |
| O | 1 | 1.624 | 38.409 | 54.119 | 86.274 | 233 | 34.91 | 9.92 |
| O | 1 | 1.818 | 36.929 | 52.215 | 84.930 | 194 | 30.58 | 8.39 |
| O | 1 | 1.624 | 40.598 | 55.313 | 86.950 | 252 | 37.63 | 10.69 |
| O | 1 | 1.986 | 33.169 | 50.390 | 83.929 | 168 | 26.42 | 7.25 |
| O | 1 | 1.707 | 37.845 | 53.897 | 86.104 | 228 | 34.40 | 9.73 |
| O | 1 | 1.750 | 40.043 | 54.142 | 86.081 | 225 | 34.96 | 9.70 |
| O | 1 | 1.815 | 37.843 | 52.459 | 85.036 | 197 | 31.13 | 8.51 |
| O | 1 | 1.912 | 36.127 | 51.434 | 84.462 | 181 | 28.80 | 7.86 |
| O | 1 | 1.715 | 39.136 | 53.970 | 86.049 | 225 | 34.57 | 9.66 |
| O | 1 | 1.650 | 41.028 | 55.336 | 86.893 | 249 | 37.68 | 10.62 |
| O | 1 | 1.804 | 39.227 | 54.187 | 86.176 | 229 | 35.06 | 9.81 |
| O | 1 | 1.822 | 38.741 | 53.502 | 85.711 | 215 | 33.50 | 9.28 |
| O | 1 | 1.988 | 33.494 | 49.972 | 83.616 | 158 | 25.47 | 6.89 |
| O | 1 | 1.616 | 40.066 | 55.481 | 87.098 | 256 | 38.01 | 10.86 |
| O | 1 | 1.460 | 40.140 | 54.680 | 86.573 | 241 | 36.19 | 10.26 |
| O | 1 | 1.652 | 41.313 | 55.744 | 87.167 | 257 | 38.61 | 10.94 |
| O | 1 | 1.860 | 37.660 | 51.824 | 84.619 | 185 | 29.69 | 8.04 |
| O | 1 | 1.734 | 37.489 | 53.107 | 85.596 | 214 | 32.61 | 9.15 |
| O | 1 | 1.742 | 38.578 | 53.237 | 85.553 | 211 | 32.90 | 9.10 |
| O | 1 | 1.720 | 40.843 | 54.677 | 86.427 | 235 | 36.18 | 10.09 |
| O | 1 | 1.663 | 38.295 | 53.658 | 85.882 | 221 | 33.86 | 9.47 |
| O | 1 | 1.722 | 39.982 | 54.171 | 86.134 | 227 | 35.03 | 9.76 |
| O | 1 | 1.602 | 39.076 | 55.215 | 87.060 | 257 | 37.40 | 10.81 |
| O | 1 | 1.597 | 42.513 | 56.508 | 87.750 | 275 | 40.35 | 11.60 |
| O | 1 | 1.646 | 38.984 | 54.102 | 86.165 | 229 | 34.87 | 9.80 |
| Si | 1 | 1.610 | 54.350 | 65.037 | 92.887 | 730 | 34.92 | 10.19 |
| Si | 1 | 1.597 | 53.915 | 64.437 | 92.469 | 708 | 34.13 | 9.92 |
| Si | 1 | 1.602 | 53.814 | 64.343 | 92.361 | 702 | 34.00 | 9.84 |
| Ti | 1 | 1.776 | 32.035 | 49.041 | 83.089 | 432 | 8.12 | 2.19 |
| Ti | 1 | 1.734 | 32.822 | 49.610 | 83.445 | 462 | 8.57 | 2.33 |
| Ge | 1 | 1.707 | 28.221 | 47.676 | 82.422 | 581 | 4.67 | 1.28 |
| Ge | 1 | 1.720 | 27.379 | 47.344 | 82.257 | 562 | 4.50 | 1.23 |
| Ge | 1 | 1.715 | 27.881 | 47.632 | 82.400 | 578 | 4.65 | 1.27 |
| Zr | 1 | 1.986 | 21.578 | 43.492 | 80.006 | 360 | 1.98 | 0.51 |
| Zr | 1 | 2.007 | 22.251 | 43.714 | 80.120 | 376 | 2.07 | 0.54 |
| Ba | 1 | 2.767 | 8.396 | 39.503 | 77.923 | 80 | 0.20 | 0.05 |
| Ba | 1 | 2.603 | 10.110 | 39.828 | 78.089 | 117 | 0.29 | 0.07 |
| Ba | 1 | 2.639 | 10.065 | 39.826 | 78.087 | 116 | 0.29 | 0.07 |
| Ba | 1 | 2.594 | 9.763 | 39.789 | 78.069 | 112 | 0.28 | 0.07 |
| Ba | 1 | 2.592 | 10.035 | 39.828 | 78.089 | 117 | 0.29 | 0.07 |
| Ba | 1 | 2.594 | 9.289 | 39.658 | 78.002 | 98 | 0.25 | 0.06 |
| Ba | 1 | 2.646 | 10.287 | 39.842 | 78.096 | 118 | 0.30 | 0.08 |
| Ba | 1 | 2.645 | 10.331 | 39.865 | 78.107 | 121 | 0.30 | 0.08 |
| Ba | 1 | 2.623 | 9.470 | 39.724 | 78.036 | 105 | 0.26 | 0.07 |
| Ba | 1 | 2.678 | 9.137 | 39.643 | 77.994 | 96 | 0.24 | 0.06 |
| Ba | 1 | 2.684 | 9.205 | 39.647 | 77.996 | 96 | 0.24 | 0.06 |
| Ba | 1 | 2.638 | 9.127 | 39.656 | 78.002 | 98 | 0.25 | 0.06 |
| Pb | 1 | 2.224 | 9.052 | 39.688 | 78.020 | 153 | 0.17 | 0.04 |
| Pb | 1 | 1.988 | 13.010 | 40.956 | 78.698 | 382 | 0.40 | 0.11 |

### Ordering F3-2

The phonons are the learned potential's, from a supercell of 3180 atoms and a mesh of 6×6×6 wave vectors. Distances are those of its static structure, with no thermal expansion.

#### Near contacts

Each row is a set of contacts that symmetry makes equal, in the first shell of its two elements. Two elements are listed if their shortest distance is within 1.25 times the larger of their nearest-neighbour distances. A shell ends at the widest gap in their distances that begins within 1.35 times the shortest. σ² is in Å². The last column is the share of the two atoms' separate motion at 300 K that their moving together removes.

| Pair | Length (Å) | In the primitive cell | σ² at 20 K | σ² at 100 K | σ² at 200 K | σ² at 300 K | σ² at 450 K | σ² at 600 K | Correlation |
| --- | --- | --- | --- | --- | --- | --- | --- | --- | --- |
| O–O | 1.459 | 1 | 0.0023 | 0.0023 | 0.0023 | 0.0023 | 0.0025 | 0.0029 | 81% |
| Si–O | 1.597 | 1 | 0.0017 | 0.0017 | 0.0017 | 0.0018 | 0.0019 | 0.0021 | 83% |
| Si–O | 1.600 | 1 | 0.0017 | 0.0017 | 0.0017 | 0.0018 | 0.0019 | 0.0021 | 83% |
| Si–O | 1.606 | 1 | 0.0017 | 0.0017 | 0.0017 | 0.0018 | 0.0019 | 0.0022 | 84% |
| Si–O | 1.621 | 1 | 0.0018 | 0.0018 | 0.0018 | 0.0019 | 0.0021 | 0.0023 | 87% |
| Si–O | 1.623 | 1 | 0.0018 | 0.0018 | 0.0018 | 0.0019 | 0.0021 | 0.0024 | 87% |
| Si–O | 1.625 | 1 | 0.0019 | 0.0019 | 0.0019 | 0.0019 | 0.0021 | 0.0024 | 83% |
| Si–O | 1.641 | 1 | 0.0019 | 0.0019 | 0.0020 | 0.0021 | 0.0023 | 0.0026 | 80% |
| Si–O | 1.649 | 1 | 0.0020 | 0.0020 | 0.0020 | 0.0021 | 0.0023 | 0.0027 | 80% |
| Si–O | 1.650 | 1 | 0.0020 | 0.0020 | 0.0021 | 0.0021 | 0.0024 | 0.0028 | 85% |
| Si–O | 1.687 | 1 | 0.0022 | 0.0022 | 0.0022 | 0.0024 | 0.0027 | 0.0032 | 73% |
| Si–O | 1.690 | 1 | 0.0022 | 0.0022 | 0.0023 | 0.0024 | 0.0028 | 0.0033 | 75% |
| Si–O | 1.694 | 1 | 0.0022 | 0.0022 | 0.0023 | 0.0024 | 0.0028 | 0.0033 | 73% |
| Ti–O | 1.738 | 1 | 0.0018 | 0.0018 | 0.0019 | 0.0020 | 0.0023 | 0.0027 | 85% |
| Ti–O | 1.779 | 1 | 0.0020 | 0.0021 | 0.0021 | 0.0023 | 0.0027 | 0.0033 | 76% |
| Ti–O | 1.847 | 1 | 0.0024 | 0.0025 | 0.0027 | 0.0031 | 0.0039 | 0.0048 | 71% |
| Ti–O | 1.858 | 1 | 0.0024 | 0.0025 | 0.0027 | 0.0031 | 0.0038 | 0.0047 | 70% |
| Ti–O | 1.904 | 1 | 0.0024 | 0.0025 | 0.0029 | 0.0034 | 0.0043 | 0.0053 | 66% |
| Ti–O | 1.913 | 1 | 0.0025 | 0.0026 | 0.0028 | 0.0032 | 0.0040 | 0.0050 | 59% |
| Ti–O | 2.036 | 1 | 0.0029 | 0.0029 | 0.0032 | 0.0038 | 0.0049 | 0.0061 | 59% |
| Ti–O | 2.044 | 1 | 0.0028 | 0.0029 | 0.0033 | 0.0038 | 0.0049 | 0.0062 | 61% |
| Ti–O | 2.134 | 1 | 0.0035 | 0.0041 | 0.0055 | 0.0073 | 0.0101 | 0.0131 | 32% |
| Ti–O | 2.176 | 1 | 0.0034 | 0.0041 | 0.0056 | 0.0074 | 0.0104 | 0.0134 | 28% |
| Ge–O | 1.713 | 1 | 0.0016 | 0.0016 | 0.0016 | 0.0017 | 0.0019 | 0.0023 | 82% |
| Ge–O | 1.714 | 1 | 0.0016 | 0.0016 | 0.0017 | 0.0017 | 0.0020 | 0.0023 | 84% |
| Ge–O | 1.720 | 1 | 0.0016 | 0.0017 | 0.0017 | 0.0018 | 0.0020 | 0.0023 | 82% |
| Ge–O | 1.722 | 1 | 0.0017 | 0.0017 | 0.0017 | 0.0018 | 0.0020 | 0.0024 | 83% |
| Ge–O | 1.742 | 1 | 0.0018 | 0.0018 | 0.0018 | 0.0019 | 0.0022 | 0.0026 | 82% |
| Ge–O | 1.759 | 1 | 0.0018 | 0.0018 | 0.0018 | 0.0020 | 0.0023 | 0.0027 | 79% |
| Ge–O | 1.764 | 1 | 0.0019 | 0.0019 | 0.0019 | 0.0021 | 0.0025 | 0.0029 | 84% |
| Ge–O | 1.786 | 1 | 0.0019 | 0.0019 | 0.0020 | 0.0022 | 0.0027 | 0.0032 | 77% |
| Ge–O | 1.790 | 1 | 0.0020 | 0.0020 | 0.0021 | 0.0023 | 0.0027 | 0.0033 | 80% |
| Ge–O | 1.801 | 1 | 0.0020 | 0.0020 | 0.0022 | 0.0024 | 0.0030 | 0.0036 | 75% |
| Ge–O | 1.817 | 1 | 0.0020 | 0.0021 | 0.0023 | 0.0026 | 0.0033 | 0.0040 | 73% |
| Ge–O | 1.822 | 1 | 0.0021 | 0.0021 | 0.0023 | 0.0025 | 0.0031 | 0.0038 | 70% |
| Zr–O | 1.986 | 1 | 0.0022 | 0.0022 | 0.0025 | 0.0028 | 0.0035 | 0.0044 | 62% |
| Zr–O | 1.986 | 1 | 0.0021 | 0.0022 | 0.0024 | 0.0027 | 0.0034 | 0.0042 | 63% |
| Zr–O | 2.063 | 1 | 0.0025 | 0.0026 | 0.0030 | 0.0036 | 0.0046 | 0.0058 | 54% |
| Zr–O | 2.074 | 1 | 0.0023 | 0.0024 | 0.0028 | 0.0034 | 0.0044 | 0.0055 | 61% |
| Zr–O | 2.091 | 1 | 0.0025 | 0.0026 | 0.0031 | 0.0037 | 0.0049 | 0.0061 | 49% |
| Zr–O | 2.098 | 1 | 0.0024 | 0.0025 | 0.0031 | 0.0038 | 0.0050 | 0.0063 | 58% |
| Zr–O | 2.117 | 1 | 0.0026 | 0.0027 | 0.0032 | 0.0039 | 0.0051 | 0.0065 | 48% |
| Zr–O | 2.119 | 1 | 0.0024 | 0.0026 | 0.0031 | 0.0038 | 0.0050 | 0.0063 | 55% |
| Zr–O | 2.135 | 1 | 0.0027 | 0.0029 | 0.0035 | 0.0044 | 0.0059 | 0.0075 | 54% |
| Zr–O | 2.141 | 1 | 0.0025 | 0.0028 | 0.0034 | 0.0043 | 0.0058 | 0.0074 | 49% |
| Zr–O | 2.152 | 1 | 0.0026 | 0.0028 | 0.0035 | 0.0044 | 0.0059 | 0.0075 | 47% |
| Zr–O | 2.194 | 1 | 0.0027 | 0.0030 | 0.0038 | 0.0048 | 0.0066 | 0.0084 | 48% |
| Ba–O | 2.549 | 1 | 0.0036 | 0.0039 | 0.0050 | 0.0065 | 0.0091 | 0.0117 | 62% |
| Ba–O | 2.563 | 1 | 0.0031 | 0.0036 | 0.0050 | 0.0066 | 0.0093 | 0.0121 | 50% |
| Ba–O | 2.601 | 1 | 0.0034 | 0.0043 | 0.0063 | 0.0085 | 0.0121 | 0.0159 | 54% |
| Ba–O | 2.617 | 1 | 0.0033 | 0.0037 | 0.0050 | 0.0066 | 0.0092 | 0.0119 | 48% |
| Ba–O | 2.625 | 1 | 0.0033 | 0.0046 | 0.0072 | 0.0100 | 0.0144 | 0.0188 | 36% |
| Ba–O | 2.639 | 1 | 0.0042 | 0.0048 | 0.0066 | 0.0089 | 0.0126 | 0.0164 | 49% |
| Ba–O | 2.646 | 1 | 0.0043 | 0.0048 | 0.0065 | 0.0087 | 0.0123 | 0.0161 | 51% |
| Ba–O | 2.655 | 1 | 0.0044 | 0.0049 | 0.0068 | 0.0092 | 0.0130 | 0.0170 | 49% |
| Ba–O | 2.668 | 1 | 0.0040 | 0.0046 | 0.0064 | 0.0087 | 0.0123 | 0.0160 | 40% |
| Ba–O | 2.670 | 1 | 0.0048 | 0.0057 | 0.0083 | 0.0113 | 0.0163 | 0.0213 | 51% |
| Ba–O | 2.677 | 1 | 0.0044 | 0.0055 | 0.0082 | 0.0113 | 0.0162 | 0.0213 | 50% |
| Ba–O | 2.680 | 1 | 0.0043 | 0.0050 | 0.0070 | 0.0095 | 0.0136 | 0.0177 | 45% |
| Ba–O | 2.693 | 1 | 0.0042 | 0.0049 | 0.0069 | 0.0094 | 0.0133 | 0.0174 | 48% |
| Ba–O | 2.698 | 1 | 0.0044 | 0.0052 | 0.0074 | 0.0100 | 0.0143 | 0.0188 | 45% |
| Ba–O | 2.698 | 1 | 0.0043 | 0.0052 | 0.0074 | 0.0101 | 0.0144 | 0.0189 | 40% |
| Ba–O | 2.705 | 1 | 0.0044 | 0.0056 | 0.0085 | 0.0117 | 0.0169 | 0.0222 | 42% |
| Ba–O | 2.718 | 1 | 0.0041 | 0.0053 | 0.0082 | 0.0113 | 0.0163 | 0.0214 | 32% |
| Ba–O | 2.729 | 1 | 0.0047 | 0.0054 | 0.0077 | 0.0105 | 0.0150 | 0.0196 | 36% |
| Ba–O | 2.730 | 1 | 0.0038 | 0.0045 | 0.0063 | 0.0085 | 0.0121 | 0.0157 | 39% |
| Ba–O | 2.739 | 1 | 0.0048 | 0.0060 | 0.0091 | 0.0127 | 0.0183 | 0.0240 | 34% |
| Ba–O | 2.743 | 1 | 0.0055 | 0.0068 | 0.0102 | 0.0142 | 0.0205 | 0.0270 | 43% |
| Ba–O | 2.743 | 1 | 0.0048 | 0.0058 | 0.0086 | 0.0118 | 0.0170 | 0.0223 | 43% |
| Ba–O | 2.744 | 1 | 0.0051 | 0.0066 | 0.0102 | 0.0143 | 0.0207 | 0.0272 | 47% |
| Ba–O | 2.745 | 1 | 0.0057 | 0.0068 | 0.0101 | 0.0141 | 0.0204 | 0.0269 | 31% |
| Ba–O | 2.748 | 1 | 0.0044 | 0.0053 | 0.0077 | 0.0105 | 0.0151 | 0.0197 | 39% |
| Ba–O | 2.757 | 1 | 0.0051 | 0.0063 | 0.0093 | 0.0129 | 0.0186 | 0.0245 | 32% |
| Ba–O | 2.763 | 1 | 0.0058 | 0.0070 | 0.0107 | 0.0149 | 0.0216 | 0.0284 | 37% |
| Ba–O | 2.765 | 1 | 0.0048 | 0.0061 | 0.0091 | 0.0126 | 0.0181 | 0.0238 | 40% |
| Ba–O | 2.769 | 1 | 0.0048 | 0.0063 | 0.0096 | 0.0134 | 0.0195 | 0.0256 | 23% |
| Ba–O | 2.777 | 1 | 0.0047 | 0.0057 | 0.0082 | 0.0113 | 0.0162 | 0.0213 | 37% |
| Ba–O | 2.787 | 1 | 0.0057 | 0.0069 | 0.0104 | 0.0145 | 0.0210 | 0.0276 | 30% |
| Ba–O | 2.790 | 1 | 0.0049 | 0.0060 | 0.0089 | 0.0122 | 0.0176 | 0.0232 | 32% |
| Ba–O | 2.791 | 1 | 0.0054 | 0.0073 | 0.0114 | 0.0161 | 0.0234 | 0.0308 | 46% |
| Ba–O | 2.794 | 1 | 0.0052 | 0.0068 | 0.0104 | 0.0146 | 0.0211 | 0.0278 | 42% |
| Ba–O | 2.796 | 1 | 0.0050 | 0.0061 | 0.0090 | 0.0124 | 0.0179 | 0.0235 | 33% |
| Ba–O | 2.805 | 1 | 0.0054 | 0.0073 | 0.0114 | 0.0161 | 0.0234 | 0.0308 | 25% |
| Ba–O | 2.805 | 1 | 0.0059 | 0.0074 | 0.0113 | 0.0159 | 0.0231 | 0.0305 | 27% |
| Ba–O | 2.808 | 1 | 0.0056 | 0.0070 | 0.0106 | 0.0149 | 0.0216 | 0.0284 | 33% |
| Ba–O | 2.810 | 1 | 0.0049 | 0.0064 | 0.0099 | 0.0138 | 0.0199 | 0.0262 | 16% |
| Ba–O | 2.816 | 1 | 0.0050 | 0.0059 | 0.0086 | 0.0118 | 0.0170 | 0.0223 | 30% |
| Ba–O | 2.824 | 1 | 0.0055 | 0.0069 | 0.0105 | 0.0147 | 0.0213 | 0.0281 | 28% |
| Ba–O | 2.826 | 1 | 0.0055 | 0.0068 | 0.0102 | 0.0142 | 0.0206 | 0.0271 | 31% |
| Ba–O | 2.828 | 1 | 0.0054 | 0.0071 | 0.0111 | 0.0156 | 0.0227 | 0.0299 | 45% |
| Ba–O | 2.850 | 1 | 0.0060 | 0.0084 | 0.0136 | 0.0193 | 0.0282 | 0.0372 | 23% |
| Ba–O | 2.851 | 1 | 0.0064 | 0.0094 | 0.0153 | 0.0219 | 0.0322 | 0.0425 | 22% |
| Ba–O | 2.857 | 1 | 0.0069 | 0.0098 | 0.0160 | 0.0230 | 0.0337 | 0.0445 | 21% |
| Ba–O | 2.857 | 1 | 0.0058 | 0.0083 | 0.0134 | 0.0190 | 0.0278 | 0.0367 | 22% |
| Ba–O | 2.860 | 1 | 0.0065 | 0.0091 | 0.0149 | 0.0212 | 0.0311 | 0.0411 | 28% |
| Ba–O | 2.861 | 1 | 0.0056 | 0.0076 | 0.0121 | 0.0171 | 0.0248 | 0.0328 | 22% |
| Ba–O | 2.865 | 1 | 0.0057 | 0.0072 | 0.0111 | 0.0156 | 0.0227 | 0.0299 | 32% |
| Ba–O | 2.869 | 1 | 0.0055 | 0.0074 | 0.0117 | 0.0164 | 0.0239 | 0.0315 | 30% |
| Ba–O | 2.870 | 1 | 0.0059 | 0.0077 | 0.0121 | 0.0170 | 0.0248 | 0.0327 | 14% |
| Ba–O | 2.872 | 1 | 0.0058 | 0.0074 | 0.0115 | 0.0162 | 0.0235 | 0.0310 | 23% |
| Ba–O | 2.875 | 1 | 0.0057 | 0.0073 | 0.0114 | 0.0161 | 0.0234 | 0.0308 | 25% |
| Ba–O | 2.879 | 1 | 0.0067 | 0.0094 | 0.0153 | 0.0218 | 0.0319 | 0.0422 | 19% |
| Ba–O | 2.879 | 1 | 0.0053 | 0.0066 | 0.0100 | 0.0139 | 0.0202 | 0.0265 | 23% |
| Ba–O | 2.883 | 1 | 0.0053 | 0.0066 | 0.0099 | 0.0139 | 0.0200 | 0.0264 | 23% |
| Ba–O | 2.884 | 1 | 0.0057 | 0.0075 | 0.0116 | 0.0163 | 0.0237 | 0.0312 | 17% |
| Ba–O | 2.885 | 1 | 0.0051 | 0.0062 | 0.0093 | 0.0129 | 0.0187 | 0.0245 | 28% |
| Ba–O | 2.888 | 1 | 0.0051 | 0.0062 | 0.0092 | 0.0127 | 0.0184 | 0.0241 | 30% |
| Ba–O | 2.889 | 1 | 0.0057 | 0.0071 | 0.0110 | 0.0154 | 0.0224 | 0.0295 | 22% |
| Ba–O | 2.890 | 1 | 0.0057 | 0.0074 | 0.0116 | 0.0163 | 0.0237 | 0.0312 | 28% |
| Ba–O | 2.892 | 1 | 0.0054 | 0.0069 | 0.0106 | 0.0148 | 0.0214 | 0.0282 | 23% |
| Ba–O | 2.894 | 1 | 0.0055 | 0.0074 | 0.0116 | 0.0163 | 0.0238 | 0.0313 | 18% |
| Ba–O | 2.901 | 1 | 0.0057 | 0.0073 | 0.0113 | 0.0158 | 0.0230 | 0.0303 | 14% |
| Ba–O | 2.908 | 1 | 0.0060 | 0.0092 | 0.0151 | 0.0217 | 0.0317 | 0.0420 | 18% |
| Ba–O | 2.913 | 1 | 0.0053 | 0.0068 | 0.0104 | 0.0146 | 0.0211 | 0.0278 | 18% |
| Ba–O | 2.920 | 1 | 0.0058 | 0.0076 | 0.0119 | 0.0167 | 0.0243 | 0.0321 | 27% |
| Ba–O | 2.927 | 1 | 0.0061 | 0.0081 | 0.0128 | 0.0181 | 0.0264 | 0.0349 | 20% |
| Ba–O | 2.931 | 1 | 0.0062 | 0.0088 | 0.0142 | 0.0202 | 0.0295 | 0.0390 | 18% |
| Ba–O | 2.932 | 1 | 0.0059 | 0.0079 | 0.0124 | 0.0175 | 0.0255 | 0.0336 | 18% |
| Ba–O | 2.934 | 1 | 0.0054 | 0.0071 | 0.0109 | 0.0152 | 0.0221 | 0.0291 | 11% |
| Ba–O | 2.935 | 1 | 0.0074 | 0.0114 | 0.0191 | 0.0276 | 0.0406 | 0.0538 | 11% |
| Ba–O | 2.935 | 1 | 0.0077 | 0.0120 | 0.0204 | 0.0296 | 0.0436 | 0.0577 | 28% |
| Ba–O | 2.945 | 1 | 0.0059 | 0.0078 | 0.0122 | 0.0172 | 0.0251 | 0.0331 | 9% |
| Ba–O | 2.951 | 1 | 0.0058 | 0.0076 | 0.0118 | 0.0166 | 0.0242 | 0.0318 | 12% |
| Ba–O | 2.956 | 1 | 0.0081 | 0.0128 | 0.0221 | 0.0320 | 0.0472 | 0.0626 | 4% |
| Ba–O | 2.964 | 1 | 0.0063 | 0.0083 | 0.0132 | 0.0187 | 0.0274 | 0.0361 | 19% |
| Ba–O | 2.966 | 1 | 0.0058 | 0.0077 | 0.0120 | 0.0170 | 0.0248 | 0.0327 | 13% |
| Ba–O | 2.972 | 1 | 0.0052 | 0.0065 | 0.0099 | 0.0137 | 0.0199 | 0.0261 | 24% |
| Ba–O | 2.973 | 1 | 0.0066 | 0.0093 | 0.0152 | 0.0217 | 0.0318 | 0.0421 | 7% |
| Ba–O | 2.989 | 1 | 0.0062 | 0.0088 | 0.0142 | 0.0202 | 0.0295 | 0.0389 | 3% |
| Ba–O | 2.990 | 1 | 0.0078 | 0.0120 | 0.0204 | 0.0295 | 0.0435 | 0.0576 | 2% |
| Ba–O | 2.991 | 1 | 0.0071 | 0.0121 | 0.0210 | 0.0304 | 0.0448 | 0.0594 | 11% |
| Ba–O | 2.991 | 1 | 0.0064 | 0.0090 | 0.0146 | 0.0208 | 0.0305 | 0.0403 | 10% |
| Ba–O | 2.992 | 1 | 0.0057 | 0.0077 | 0.0122 | 0.0173 | 0.0252 | 0.0333 | 21% |
| Ba–O | 2.995 | 1 | 0.0056 | 0.0072 | 0.0112 | 0.0157 | 0.0227 | 0.0300 | 15% |
| Ba–O | 3.000 | 1 | 0.0062 | 0.0084 | 0.0136 | 0.0193 | 0.0282 | 0.0373 | 15% |
| Ba–O | 3.005 | 1 | 0.0059 | 0.0085 | 0.0138 | 0.0197 | 0.0287 | 0.0380 | 10% |
| Ba–O | 3.006 | 1 | 0.0060 | 0.0082 | 0.0130 | 0.0184 | 0.0268 | 0.0354 | 12% |
| Ba–O | 3.013 | 1 | 0.0052 | 0.0069 | 0.0107 | 0.0150 | 0.0218 | 0.0287 | 13% |
| Ba–O | 3.033 | 1 | 0.0069 | 0.0100 | 0.0166 | 0.0238 | 0.0349 | 0.0462 | 5% |
| Ba–O | 3.035 | 1 | 0.0060 | 0.0085 | 0.0138 | 0.0196 | 0.0286 | 0.0378 | 6% |
| Ba–O | 3.053 | 1 | 0.0086 | 0.0149 | 0.0262 | 0.0382 | 0.0565 | 0.0750 | −5% |
| Ba–O | 3.059 | 1 | 0.0065 | 0.0094 | 0.0155 | 0.0222 | 0.0325 | 0.0430 | 5% |
| Ba–O | 3.069 | 1 | 0.0066 | 0.0091 | 0.0148 | 0.0212 | 0.0310 | 0.0410 | 14% |
| Ba–O | 3.072 | 1 | 0.0065 | 0.0094 | 0.0155 | 0.0222 | 0.0325 | 0.0430 | 6% |
| Ba–O | 3.082 | 1 | 0.0059 | 0.0083 | 0.0134 | 0.0191 | 0.0278 | 0.0367 | 6% |
| Ba–O | 3.087 | 1 | 0.0095 | 0.0173 | 0.0309 | 0.0452 | 0.0670 | 0.0890 | −11% |
| Ba–O | 3.089 | 1 | 0.0088 | 0.0148 | 0.0259 | 0.0378 | 0.0559 | 0.0742 | −9% |
| Ba–O | 3.096 | 1 | 0.0057 | 0.0074 | 0.0116 | 0.0163 | 0.0237 | 0.0313 | 11% |
| Ba–O | 3.109 | 1 | 0.0066 | 0.0097 | 0.0160 | 0.0230 | 0.0337 | 0.0446 | 3% |
| Ba–O | 3.120 | 1 | 0.0091 | 0.0159 | 0.0280 | 0.0409 | 0.0606 | 0.0804 | −15% |
| Ba–O | 3.120 | 1 | 0.0068 | 0.0103 | 0.0172 | 0.0247 | 0.0363 | 0.0480 | −3% |
| Ba–O | 3.130 | 1 | 0.0070 | 0.0103 | 0.0171 | 0.0246 | 0.0361 | 0.0478 | −6% |
| Ba–O | 3.135 | 1 | 0.0079 | 0.0126 | 0.0215 | 0.0311 | 0.0459 | 0.0609 | −12% |
| Ba–O | 3.135 | 1 | 0.0068 | 0.0111 | 0.0189 | 0.0273 | 0.0403 | 0.0533 | −1% |
| Ba–O | 3.136 | 1 | 0.0064 | 0.0092 | 0.0151 | 0.0216 | 0.0317 | 0.0419 | 3% |
| Ba–O | 3.138 | 1 | 0.0063 | 0.0089 | 0.0144 | 0.0205 | 0.0299 | 0.0396 | −5% |
| Ba–O | 3.139 | 1 | 0.0058 | 0.0079 | 0.0125 | 0.0177 | 0.0258 | 0.0340 | 8% |
| Ba–O | 3.152 | 1 | 0.0069 | 0.0107 | 0.0181 | 0.0261 | 0.0384 | 0.0509 | −7% |
| Ba–O | 3.164 | 1 | 0.0051 | 0.0073 | 0.0116 | 0.0164 | 0.0239 | 0.0315 | 4% |
| Ba–O | 3.164 | 1 | 0.0078 | 0.0134 | 0.0233 | 0.0338 | 0.0499 | 0.0662 | −20% |
| Ba–O | 3.165 | 1 | 0.0066 | 0.0094 | 0.0154 | 0.0219 | 0.0322 | 0.0425 | 8% |
| Ba–O | 3.170 | 1 | 0.0075 | 0.0119 | 0.0203 | 0.0293 | 0.0433 | 0.0573 | 6% |
| Ba–O | 3.216 | 1 | 0.0124 | 0.0327 | 0.0620 | 0.0920 | 0.1372 | 0.1826 | −42% |
| Ba–O | 3.246 | 1 | 0.0071 | 0.0113 | 0.0192 | 0.0277 | 0.0408 | 0.0541 | −10% |
| Ba–O | 3.263 | 1 | 0.0063 | 0.0089 | 0.0145 | 0.0207 | 0.0303 | 0.0401 | 3% |
| Ba–O | 3.265 | 1 | 0.0052 | 0.0071 | 0.0111 | 0.0157 | 0.0228 | 0.0300 | 0% |
| Ba–O | 3.281 | 1 | 0.0082 | 0.0139 | 0.0242 | 0.0352 | 0.0521 | 0.0691 | −15% |
| Ba–O | 3.284 | 1 | 0.0087 | 0.0144 | 0.0252 | 0.0366 | 0.0542 | 0.0719 | −17% |
| Ba–O | 3.291 | 1 | 0.0078 | 0.0144 | 0.0255 | 0.0371 | 0.0550 | 0.0729 | −9% |
| Ba–O | 3.297 | 1 | 0.0102 | 0.0213 | 0.0391 | 0.0575 | 0.0855 | 0.1136 | −25% |
| Ba–O | 3.306 | 1 | 0.0089 | 0.0161 | 0.0287 | 0.0419 | 0.0621 | 0.0824 | −13% |
| Ba–O | 3.320 | 1 | 0.0076 | 0.0125 | 0.0215 | 0.0312 | 0.0460 | 0.0610 | −6% |
| Ba–O | 3.334 | 1 | 0.0057 | 0.0084 | 0.0136 | 0.0193 | 0.0283 | 0.0373 | 3% |
| Ba–O | 3.352 | 1 | 0.0090 | 0.0178 | 0.0322 | 0.0471 | 0.0700 | 0.0929 | −20% |
| Ba–O | 3.357 | 1 | 0.0073 | 0.0126 | 0.0218 | 0.0316 | 0.0466 | 0.0618 | −17% |
| Ba–O | 3.383 | 1 | 0.0063 | 0.0092 | 0.0150 | 0.0215 | 0.0315 | 0.0416 | 0% |
| Pb–O | 1.988 | 1 | 0.0019 | 0.0019 | 0.0020 | 0.0022 | 0.0026 | 0.0032 | 77% |
| Pb–O | 2.030 | 1 | 0.0020 | 0.0020 | 0.0022 | 0.0025 | 0.0031 | 0.0039 | 72% |
| Pb–O | 2.166 | 1 | 0.0023 | 0.0025 | 0.0031 | 0.0038 | 0.0051 | 0.0064 | 55% |
| Pb–O | 2.212 | 1 | 0.0026 | 0.0028 | 0.0035 | 0.0044 | 0.0060 | 0.0077 | 51% |
| Pb–O | 2.225 | 1 | 0.0025 | 0.0030 | 0.0039 | 0.0051 | 0.0070 | 0.0090 | 54% |
| Pb–O | 2.227 | 1 | 0.0024 | 0.0029 | 0.0040 | 0.0053 | 0.0073 | 0.0094 | 52% |
| Pb–O | 2.254 | 1 | 0.0027 | 0.0033 | 0.0046 | 0.0060 | 0.0084 | 0.0109 | 44% |
| Pb–O | 2.357 | 1 | 0.0031 | 0.0045 | 0.0070 | 0.0097 | 0.0139 | 0.0183 | 32% |
| Pb–O | 2.495 | 1 | 0.0038 | 0.0064 | 0.0106 | 0.0151 | 0.0221 | 0.0291 | 2% |
| Pb–O | 2.502 | 1 | 0.0032 | 0.0043 | 0.0065 | 0.0089 | 0.0127 | 0.0167 | 24% |
| Pb–O | 2.670 | 1 | 0.0038 | 0.0053 | 0.0083 | 0.0116 | 0.0167 | 0.0219 | 21% |

Where a shell is narrow, a measurement sees its thermal σ² and the static variance of its lengths added together. By kind, and split at any gap of over 0.2 Å, these are:

| Pair | Contacts in the primitive cell | Mean length (Å) | Static variance (Å²) | Thermal σ² at 20 K (Å²) | At 300 K | Range of lengths (Å) | Range of σ² at 300 K |
| --- | --- | --- | --- | --- | --- | --- | --- |
| O–O | 1 | 1.459 | 0.0000 | 0.0023 | 0.0023 | 1.459 to 1.459 | 0.0023 to 0.0023 |
| Si–O | 12 | 1.640 | 0.0011 | 0.0019 | 0.0020 | 1.597 to 1.694 | 0.0018 to 0.0024 |
| Ti–O | 10 | 1.943 | 0.0197 | 0.0026 | 0.0039 | 1.738 to 2.176 | 0.0020 to 0.0074 |
| Ge–O | 12 | 1.762 | 0.0015 | 0.0018 | 0.0021 | 1.713 to 1.822 | 0.0017 to 0.0026 |
| Zr–O | 12 | 2.096 | 0.0036 | 0.0025 | 0.0038 | 1.986 to 2.194 | 0.0027 to 0.0048 |
| Ba–O | 129 | 2.934 | 0.0376 | 0.0060 | 0.0197 | 2.549 to 3.383 | 0.0065 to 0.0920 |
| Pb–O | 11 | 2.284 | 0.0387 | 0.0027 | 0.0068 | 1.988 to 2.670 | 0.0022 to 0.0151 |

#### Pair distribution

Every pair within 13.5 Å adds a Gaussian of variance σ² at its distance. With ρᵢⱼ(r) the pairs of two elements per Å and per atom, each counted from both of its atoms, ρ the atoms per Å³ and w an element's weight, G(r) = Σ wᵢ·wⱼ·ρᵢⱼ(r)/(⟨w⟩²·r) − 4πr·ρ. Here ρ = 1/14.594. For X-rays w is taken as the atomic number, and for neutrons it is the natural element's scattering length in pymatgen's table. That length is negative for Ti, whose pairs with the other elements give negative peaks. At 300 K, in 1/Å²:

| r (Å) | X-rays | neutrons |
| --- | --- | --- |
| 1.20 | −1.03 | −1.03 |
| 1.30 | −1.12 | −1.12 |
| 1.40 | −1.19 | −1.10 |
| 1.50 | −1.27 | −1.11 |
| 1.60 | −1.05 | −0.17 |
| 1.70 | −0.73 | 0.70 |
| 1.80 | −0.87 | −0.06 |
| 1.90 | −1.35 | −1.58 |
| 2.00 | −1.02 | −0.79 |
| 2.10 | −0.96 | −0.45 |
| 2.20 | −1.08 | −0.71 |
| 2.30 | −1.57 | −1.52 |
| 2.40 | −1.81 | −1.80 |
| 2.50 | −1.60 | −1.33 |
| 2.60 | −0.92 | 0.40 |
| 2.70 | −0.17 | 2.32 |
| 2.80 | 0.17 | 3.17 |
| 2.90 | 0.01 | 2.96 |
| 3.00 | −0.50 | 2.08 |
| 3.10 | −0.98 | 1.00 |
| 3.20 | −0.96 | 0.02 |
| 3.30 | −0.56 | −0.60 |
| 3.40 | 0.29 | −0.99 |
| 3.50 | 2.09 | −0.91 |
| 3.60 | 3.91 | −0.75 |
| 3.70 | 4.47 | −0.63 |
| 3.80 | 3.33 | −0.61 |
| 3.90 | 1.96 | −0.91 |
| 4.00 | 1.48 | −1.15 |
| 4.10 | 1.62 | −1.02 |
| 4.20 | 1.36 | −0.90 |
| 4.30 | −0.03 | −0.82 |
| 4.40 | −1.05 | −0.40 |
| 4.50 | −1.02 | 0.38 |
| 4.60 | −0.90 | 0.89 |
| 4.70 | −1.01 | 0.94 |
| 4.80 | −1.19 | 0.91 |
| 4.90 | −1.36 | 0.98 |
| 5.00 | −1.52 | 1.07 |
| 5.10 | −1.63 | 1.01 |
| 5.20 | −1.63 | 0.73 |
| 5.30 | −1.69 | 0.23 |
| 5.40 | −1.86 | −0.18 |
| 5.50 | −1.75 | −0.36 |
| 5.60 | −1.18 | −0.38 |
| 5.70 | −0.62 | −0.39 |
| 5.80 | 0.14 | −0.27 |
| 5.90 | 0.50 | −0.21 |
| 6.00 | 0.44 | −0.23 |
| 6.10 | 0.26 | −0.13 |
| 6.20 | −0.05 | −0.10 |
| 6.30 | −0.26 | −0.06 |
| 6.40 | −0.24 | 0.01 |
| 6.50 | −0.08 | −0.05 |
| 6.60 | 0.29 | −0.20 |
| 6.70 | 1.22 | −0.20 |
| 6.80 | 2.87 | −0.05 |
| 6.90 | 4.55 | 0.14 |
| 7.00 | 5.08 | 0.28 |
| 7.10 | 4.11 | 0.16 |
| 7.20 | 2.38 | −0.13 |
| 7.30 | 0.73 | −0.35 |
| 7.40 | −0.48 | −0.36 |
| 7.50 | −1.25 | −0.15 |
| 7.60 | −1.59 | 0.26 |
| 7.70 | −1.90 | 0.68 |
| 7.80 | −2.34 | 0.81 |
| 7.90 | −2.72 | 0.51 |
| 8.00 | −2.96 | 0.01 |

#### Kinetic energies and isotopes

An atom's kinetic energy K is half of its share of every mode's energy, and its mean force constant is its mass times its mean square angular frequency. K exceeds the classical 3kT/2 by an amount that, when hot, goes as the force constant over the mass, so among one element's sites the stiffest draws the heavy isotopes most. Modes too soft to count elsewhere are given their classical energy here. For a nominal isotope one unit heavier than the element's mean mass m, whether or not it has one, ln β = (K/kT − 3/2)/(m + 1), to first order in the mass. For the first site below at 300 K that is (51.319/25.852 − 1.5)/(16.00 + 1) = 28.54×10⁻³. Between two phases at equilibrium the difference of their 1000 ln β is the vibrational part of the fractionation, per thousand. In the heaviest elements the nucleus's size matters more.

| Element | Atoms | Nearest neighbour (Å) | K at 20 K (meV) | K at 300 K | K at 600 K | Force constant (N/m) | 1000 ln β at 300 K | At 600 K |
| --- | --- | --- | --- | --- | --- | --- | --- | --- |
| O | 1 | 1.779 | 34.994 | 51.319 | 84.475 | 183 | 28.54 | 7.87 |
| O | 1 | 1.687 | 40.284 | 54.736 | 86.482 | 237 | 36.31 | 10.16 |
| O | 1 | 1.790 | 35.139 | 51.167 | 84.329 | 178 | 28.19 | 7.71 |
| O | 1 | 2.063 | 34.532 | 50.513 | 83.934 | 167 | 26.70 | 7.26 |
| O | 1 | 1.847 | 37.412 | 52.016 | 84.788 | 190 | 30.12 | 8.23 |
| O | 1 | 1.694 | 40.376 | 54.843 | 86.557 | 239 | 36.56 | 10.24 |
| O | 1 | 1.650 | 38.137 | 53.474 | 85.782 | 219 | 33.44 | 9.36 |
| O | 1 | 1.986 | 32.174 | 49.751 | 83.550 | 157 | 24.97 | 6.82 |
| O | 1 | 1.459 | 39.501 | 54.252 | 86.324 | 235 | 35.21 | 9.98 |
| O | 1 | 1.606 | 41.062 | 56.260 | 87.609 | 271 | 39.78 | 11.44 |
| O | 1 | 2.030 | 31.124 | 49.181 | 83.211 | 148 | 23.67 | 6.43 |
| O | 1 | 1.625 | 38.358 | 54.142 | 86.288 | 234 | 34.96 | 9.93 |
| O | 1 | 1.822 | 36.685 | 51.942 | 84.758 | 189 | 29.96 | 8.19 |
| O | 1 | 1.623 | 40.462 | 55.264 | 86.932 | 251 | 37.51 | 10.67 |
| O | 1 | 1.986 | 33.456 | 50.520 | 84.001 | 170 | 26.72 | 7.33 |
| O | 1 | 1.597 | 39.407 | 55.442 | 87.212 | 261 | 37.92 | 10.99 |
| O | 1 | 1.641 | 42.193 | 55.758 | 87.121 | 255 | 38.64 | 10.88 |
| O | 1 | 1.690 | 40.299 | 54.365 | 86.211 | 229 | 35.47 | 9.85 |
| O | 1 | 1.913 | 35.941 | 51.231 | 84.335 | 178 | 28.34 | 7.71 |
| O | 1 | 1.714 | 39.810 | 54.248 | 86.200 | 229 | 35.20 | 9.83 |
| O | 1 | 1.649 | 40.598 | 55.071 | 86.738 | 245 | 37.07 | 10.45 |
| O | 1 | 1.801 | 39.043 | 54.082 | 86.114 | 227 | 34.83 | 9.74 |
| O | 1 | 1.817 | 38.557 | 53.516 | 85.733 | 216 | 33.54 | 9.30 |
| O | 1 | 1.988 | 33.517 | 49.981 | 83.621 | 159 | 25.49 | 6.90 |
| O | 1 | 1.621 | 40.168 | 55.202 | 86.899 | 250 | 37.37 | 10.63 |
| O | 1 | 1.459 | 40.281 | 54.801 | 86.651 | 244 | 36.46 | 10.35 |
| O | 1 | 1.759 | 39.541 | 54.311 | 86.243 | 231 | 35.35 | 9.88 |
| O | 1 | 1.858 | 37.501 | 51.777 | 84.597 | 184 | 29.58 | 8.01 |
| O | 1 | 1.738 | 37.491 | 53.029 | 85.536 | 212 | 32.43 | 9.08 |
| O | 1 | 1.742 | 38.923 | 53.380 | 85.631 | 213 | 33.23 | 9.19 |
| O | 1 | 1.720 | 40.596 | 54.560 | 86.363 | 234 | 35.91 | 10.02 |
| O | 1 | 1.786 | 35.699 | 52.144 | 84.964 | 196 | 30.41 | 8.43 |
| O | 1 | 1.722 | 39.961 | 54.184 | 86.143 | 228 | 35.06 | 9.77 |
| O | 1 | 1.713 | 37.934 | 53.823 | 86.040 | 226 | 34.23 | 9.65 |
| O | 1 | 1.600 | 41.589 | 56.079 | 87.504 | 268 | 39.37 | 11.32 |
| O | 1 | 1.764 | 36.568 | 52.227 | 84.970 | 195 | 30.60 | 8.43 |
| Si | 1 | 1.606 | 54.331 | 65.011 | 92.871 | 729 | 34.89 | 10.18 |
| Si | 1 | 1.597 | 53.503 | 64.010 | 92.157 | 692 | 33.56 | 9.71 |
| Si | 1 | 1.600 | 53.929 | 64.475 | 92.488 | 709 | 34.18 | 9.93 |
| Ti | 1 | 1.779 | 31.863 | 48.917 | 83.017 | 427 | 8.03 | 2.16 |
| Ti | 1 | 1.738 | 32.667 | 49.495 | 83.376 | 456 | 8.48 | 2.30 |
| Ge | 1 | 1.720 | 27.531 | 47.434 | 82.307 | 568 | 4.55 | 1.25 |
| Ge | 1 | 1.713 | 28.450 | 47.875 | 82.536 | 595 | 4.78 | 1.31 |
| Ge | 1 | 1.714 | 27.786 | 47.537 | 82.346 | 572 | 4.60 | 1.26 |
| Zr | 1 | 1.986 | 21.599 | 43.501 | 80.012 | 360 | 1.98 | 0.51 |
| Zr | 1 | 1.986 | 22.294 | 43.750 | 80.141 | 379 | 2.09 | 0.54 |
| Ba | 1 | 2.765 | 8.234 | 39.495 | 77.920 | 80 | 0.20 | 0.05 |
| Ba | 1 | 2.563 | 10.290 | 39.863 | 78.108 | 121 | 0.30 | 0.08 |
| Ba | 1 | 2.655 | 10.197 | 39.846 | 78.098 | 119 | 0.30 | 0.08 |
| Ba | 1 | 2.639 | 10.067 | 39.816 | 78.083 | 115 | 0.29 | 0.07 |
| Ba | 1 | 2.549 | 9.828 | 39.805 | 78.078 | 114 | 0.29 | 0.07 |
| Ba | 1 | 2.625 | 9.259 | 39.652 | 77.999 | 97 | 0.24 | 0.06 |
| Ba | 1 | 2.601 | 10.183 | 39.825 | 78.087 | 116 | 0.29 | 0.07 |
| Ba | 1 | 2.646 | 10.184 | 39.838 | 78.093 | 118 | 0.30 | 0.08 |
| Ba | 1 | 2.677 | 9.336 | 39.691 | 78.019 | 101 | 0.26 | 0.06 |
| Ba | 1 | 2.670 | 9.241 | 39.652 | 77.999 | 97 | 0.24 | 0.06 |
| Ba | 1 | 2.718 | 9.124 | 39.631 | 77.988 | 95 | 0.24 | 0.06 |
| Ba | 1 | 2.617 | 9.320 | 39.682 | 78.014 | 100 | 0.25 | 0.06 |
| Pb | 1 | 2.225 | 9.113 | 39.684 | 78.017 | 153 | 0.17 | 0.04 |
| Pb | 1 | 1.988 | 13.068 | 40.988 | 78.716 | 388 | 0.41 | 0.11 |

### Limits

As a test, six supercells were drawn from the harmonic phonons' own distribution of displacements, with zero-point motion. This is the rms force that the harmonic constants miss in them, as a share of the whole, at the first of 100, 300 and 600 K where it passes 40%. The test's supercell is smaller than the phonons', and has harmonic constants of its own. A large share need not shift an element's mean frequency much.

| T (K) | All atoms of ordering F3-1 | O | Si | Ti | Ge | Zr | Ba | Pb |
| --- | --- | --- | --- | --- | --- | --- | --- | --- |
| 600 | 39% | 42% | 30% | 29% | 31% | 35% | 46% | 43% |

| T (K) | All atoms of ordering F3-2 | O | Si | Ti | Ge | Zr | Ba | Pb |
| --- | --- | --- | --- | --- | --- | --- | --- | --- |
| 600 | 38% | 41% | 30% | 30% | 28% | 31% | 44% | 40% |

The motion is harmonic, so the peaks are symmetric. These values have no error bar of their own. For Ba in ordering F3-1 46% of the rms force isn't harmonic at 600 K, so that element's motion is rough from there. For Ba in ordering F3-2 44% of the rms force isn't harmonic at 600 K, so that element's motion is rough from there. No separate long-range electric term is added to the phonons, so the splitting of longitudinal from transverse optical modes is missing at Γ and rough near it. The Ba–O shell has no clear end, as the next distance after 3.495 Å is 3.607 Å.

## Optical properties of Ba12Zr2Ti2Si3Ge3Pb2O36 in polymorph F3

Values are for ordering F3-1 (P1) alone. It stands for 89% of this polymorph's weight at 300 K, which includes any orderings that have no DFT of their own.

#### Set-up

The cell has 60 atoms, and these vectors in Å, which fix the axes x, y and z and all fractional coordinates: a₁ = (10.1529, 0.0025, 0.0061); a₂ = (2.1391, 10.1341, -0.0062); a₃ = (5.0070, 3.0110, 8.5641). The ground state is that of r²SCAN+rVV10 in VASP, at 600 eV on a 2×2×2 mesh, with 470 valence electrons.

```
       N       E                     dE             d eps       ncg     rms          rms(c)
DAV:   1    -0.967534680205E+03   -0.96753E+03   -0.16316E+01  8152   0.186E+01    0.519E+00
DAV:   2    -0.967358545531E+03    0.17613E+00   -0.15028E+00  9040   0.922E+00    0.376E+00
DAV:   3    -0.967312433715E+03    0.46112E-01   -0.23599E-01  8816   0.339E+00    0.233E+00
DAV:   4    -0.967307969357E+03    0.44644E-02   -0.13776E-01  8280   0.144E+00    0.625E-01
DAV:   5    -0.967304900619E+03    0.30687E-02   -0.41646E-02  8984   0.100E+00    0.255E-01
DAV:   6    -0.967305045687E+03   -0.14507E-03   -0.38953E-03  8440   0.285E-01    0.148E-01
DAV:   7    -0.967305059886E+03   -0.14199E-04   -0.58147E-04  8560   0.126E-01    0.893E-02
DAV:   8    -0.967305095616E+03   -0.35730E-04   -0.10150E-04  5544   0.603E-02    0.377E-02
DAV:   9    -0.967305092584E+03    0.30317E-05   -0.33241E-05  3968   0.558E-02
   1 F= -.96730509E+03 E0= -.96730509E+03  d E =-.154435E-30
```

Its density was then held while many empty bands were found on other meshes. ε₂ is the sum of the squared dipoles of all the vertical transitions at each energy, broadened by Gaussians of 0.1 eV, since tetrahedra need too much memory in so large a cell. This treats electrons and holes as independent, so it has no excitons, no local fields and no transitions that need a phonon. These are the optical run's main settings.

```
ENCUT = 600
NBANDS = 484
ISMEAR = 0
SIGMA = 0.1
METAGGA = R2SCAN
LUSE_VDW = True
BPARAM = 11.95
CPARAM = 0.0093
ICHARG = 11
LOPTICS = True
OMEGAMAX = 120
NEDOS = 12001
CSHIFT = 1e-06
```

#### Convergence

On the 2×1×2 mesh VASP's real part begins with the static tensor:

```
  frequency dependent      REAL DIELECTRIC FUNCTION (independent particle, no local field effects) density-density
     E(ev)        X           Y           Z
    0.000000    3.886921    3.990661    4.105798
```

On the 3×2×3 mesh VASP's real part begins with the static tensor:

```
  frequency dependent      REAL DIELECTRIC FUNCTION (independent particle, no local field effects) density-density
     E(ev)        X           Y           Z
    0.000000    3.883332    3.972169    4.104513
```

| Mesh | Distinct points | Bands | Complete to (eV) | Least direct gap (eV) | ε₁(0) along x | Along y | Along z | Mean |
| --- | --- | --- | --- | --- | --- | --- | --- | --- |
| 2×1×2 | 4 | 496 | 18.32 | 2.866 | 3.887 | 3.990 | 4.105 | 3.994 |
| 3×2×3 | 10 | 496 | 18.31 | 2.836 | 3.883 | 3.972 | 4.104 | 3.986 |

A run is complete up to its top band's lowest level, measured from the valence top. VASP rounds the number of bands up to suit its processors, so two meshes can have unlike numbers. The finer mesh is the one used from here on. As a check, the static limit was also summed directly from the dipoles at the mesh's points, as ε = 1 + (8π e²/V) Σ w r²/ΔE, where r² is the squared dipole as a mean over x, y and z, with e² = 14.400 eV Å, V = 881.03 Å³ and w each point's weight with its spins. That gives 3.986, against 3.987 from VASP. Up to 16 eV, where both runs are complete, this sum is 3.496 on the coarser mesh and 3.488 on the finer. The table shows how this sum and the oscillator strengths build up with the transitions' energy.

| Up to (eV) | ε₁(0) so far | Electrons' worth of strength |
| --- | --- | --- |
| 3 | 1.054 | 0.28 |
| 4 | 1.146 | 1.08 |
| 5 | 1.313 | 3.31 |
| 6 | 1.625 | 9.42 |
| 7 | 1.977 | 18.96 |
| 8 | 2.287 | 30.08 |
| 9 | 2.577 | 43.48 |
| 10 | 2.833 | 58.21 |
| 12 | 3.199 | 86.15 |
| 14 | 3.381 | 105.45 |
| 16 | 3.488 | 120.82 |
| 18 | 3.662 | 153.27 |
| 20 | 3.862 | 199.11 |
| 22 | 3.922 | 215.68 |
| 24 | 3.945 | 223.38 |
| 26 | 3.954 | 226.84 |
| 28 | 3.960 | 229.61 |
| 30 | 3.963 | 231.20 |
| all | 3.986 | 249.70 |

A complete set of bands would give about the cell's 470 electrons, so 220 are missing, all in transitions above 18.31 eV. One electron's strength at the energy ΔE adds (4π e² ħ²/mV)/ΔE² = 1.57 eV²/ΔE² to the static permittivity. So the permittivity here is too low, by at most 220 × 1.57/18.31² = 1.03, and by less as far as those transitions lie higher.

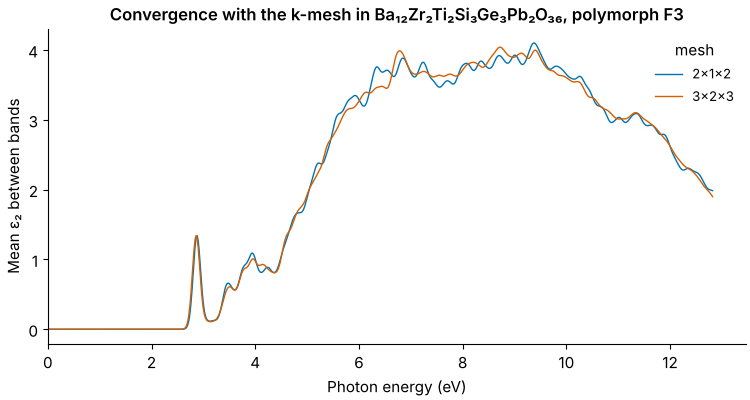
The mean ε₂ of transitions between bands on each k-mesh, as calculated, with no shift and no further smoothing.

#### The gap

The band edges were sought on the finer mesh and in a further run at the held density, at Γ and at the band edges' own points. These are VASP's levels in eV round the gap, where the edges and the least direct gap lie.

```
 k-point     2 :       0.0000   -0.3333    0.3333
  band No.  band energies     occupation
    234       4.2841      2.00000
    235       4.4697      2.00000
    236       7.3017      0.00000
    237       7.8668      0.00000
 k-point     3 :       0.0000    0.0000    0.0000
  band No.  band energies     occupation
    234       4.2713      2.00000
    235       4.4102      2.00000
    236       7.2887      0.00000
    237       7.8362      0.00000
```

So r²SCAN+rVV10 has the valence top at (0, -0.333, 0.333) and the conduction bottom at Γ, and its gap is 7.2887 − 4.4697 = 2.819 eV. The least direct gap is 2.832 eV, at (0, -0.333, 0.333).

A semilocal functional tends to make gaps too narrow, so the levels were calculated again in the hybrid HSE06. A gap needs fewer k-points than a spectrum does. It was run at 500 eV on a 2×2×2 mesh, with the band edges' own points added at no weight where the mesh lacks them. r²SCAN was run first with the same settings and no rVV10, to give the starting orbitals and a gap to compare with.

```
 k-point     7 :       0.0000    0.5000    0.5000
  band No.  band energies     occupation
    234       4.2909      2.00000
    235       4.4959      2.00000
    236       7.3350      0.00000
    237       7.8566      0.00000
 k-point     8 :       0.5000    0.5000    0.5000
  band No.  band energies     occupation
    234       4.3172      2.00000
    235       4.4772      2.00000
    236       7.3112      0.00000
    237       7.8789      0.00000
```

Its gap is 7.3112 − 4.4959 = 2.815 eV, and its least direct gap among these few points 2.834 eV. The hybrid then took these settings and cycles.

```
ENCUT = 500
NBANDS = 256
GGA = PE
LHFCALC = True
HFSCREEN = 0.20787
PRECFOCK = Fast
```

```
       N       E                     dE             d eps       ncg     rms          rms(c)
DAV:   1    -0.549766127818E+03   -0.54977E+03   -0.18382E+01  7984   0.319E+01    0.664E+00
DAV:   2    -0.549844989842E+03   -0.78862E-01   -0.13340E+00  8288   0.715E+00    0.429E+00
DAV:   3    -0.549796843194E+03    0.48147E-01   -0.21674E-01  8224   0.433E+00    0.327E+00
DAV:   4    -0.549787340501E+03    0.95027E-02   -0.68719E-02  8192   0.223E+00    0.246E+00
DAV:   5    -0.549783946156E+03    0.33943E-02   -0.18504E-02  7616   0.110E+00    0.185E+00
DAV:   6    -0.549783557748E+03    0.38841E-03   -0.57737E-03  4720   0.617E-01    0.139E+00
DAV:   7    -0.549784068534E+03   -0.51079E-03   -0.43298E-03  4976   0.391E-01
   1 F= -.54978407E+03 E0= -.54978407E+03  d E =-.530055E-23
```

These are its levels at every point that was run.

```
 k-point     1 :       0.0000    0.0000    0.0000
  band No.  band energies     occupation
    234       3.4861      2.00000
    235       3.8537      2.00000
    236       7.5689      0.00000
    237       8.3577      0.00000
 k-point     2 :       0.5000    0.0000    0.0000
  band No.  band energies     occupation
    234       3.4439      2.00000
    235       3.8691      2.00000
    236       7.5810      0.00000
    237       8.3772      0.00000
 k-point     3 :       0.0000    0.5000    0.0000
  band No.  band energies     occupation
    234       3.4504      2.00000
    235       3.8854      2.00000
    236       7.5768      0.00000
    237       8.4043      0.00000
 k-point     4 :       0.5000    0.5000    0.0000
  band No.  band energies     occupation
    234       3.4639      2.00000
    235       3.8472      2.00000
    236       7.5882      0.00000
    237       8.4360      0.00000
 k-point     5 :       0.0000    0.0000    0.5000
  band No.  band energies     occupation
    234       3.4590      2.00000
    235       3.8829      2.00000
    236       7.5789      0.00000
    237       8.4209      0.00000
 k-point     6 :       0.5000    0.0000    0.5000
  band No.  band energies     occupation
    234       3.4385      2.00000
    235       3.8822      2.00000
    236       7.5946      0.00000
    237       8.4487      0.00000
 k-point     7 :       0.0000    0.5000    0.5000
  band No.  band energies     occupation
    234       3.5016      2.00000
    235       3.9190      2.00000
    236       7.5912      0.00000
    237       8.3572      0.00000
 k-point     8 :       0.5000    0.5000    0.5000
  band No.  band energies     occupation
    234       3.4935      2.00000
    235       3.9034      2.00000
    236       7.5681      0.00000
    237       8.3775      0.00000
 k-point     9 :       0.0000   -0.3333    0.3333
  band No.  band energies     occupation
    234       3.4816      2.00000
    235       3.9123      2.00000
    236       7.5813      0.00000
    237       8.3976      0.00000
```

The valence top lies at (0, 0.5, 0.5) and the conduction bottom at (0.5, 0.5, 0.5), so the gap is 7.5681 − 3.9190 = 3.649 eV. Among these points the least direct gap is 3.665 eV, at (0.5, 0.5, 0.5). At the same settings the hybrid thus changes the gap by +0.834 eV. Those settings, with no rVV10, a lower cutoff and fewer points, take the gap from r²SCAN+rVV10's 2.819 to 2.815 eV, which no error bar here covers. Against the gap of the spectrum's own bands, HSE06's lies 3.6491 − 2.8190 = 0.8301 eV higher. Moving all their empty levels up by that puts their least direct gap at 2.832 + 0.830 = 3.66 eV.

For an error bar both were run again on a 1×1×1 mesh. First r²SCAN, then HSE06:

```
 k-point     2 :       0.0000   -0.3333    0.3333
  band No.  band energies     occupation
    234       4.3049      2.00000
    235       4.4874      2.00000
    236       7.3295      0.00000
    237       7.8976      0.00000
 k-point     1 :       0.0000    0.0000    0.0000
  band No.  band energies     occupation
    234       4.2921      2.00000
    235       4.4289      2.00000
    236       7.3173      0.00000
    237       7.8675      0.00000
```

```
 k-point     2 :       0.0000   -0.3333    0.3333
  band No.  band energies     occupation
    234       3.4816      2.00000
    235       3.9187      2.00000
    236       7.5799      0.00000
    237       8.4066      0.00000
```

Here the gaps are 7.3173 − 4.4874 = 2.830 eV and 7.5799 − 3.9187 = 3.661 eV, so the hybrid's change is +0.831 eV. HSE06's gaps on the two meshes differ by |3.6491 − 3.6612| = 0.0121 eV.

Heavy atoms' orbitals make up part of the band edges, so r²SCAN was also run with spinors and spin–orbit coupling, self-consistently on a 2×2×2 mesh with the band edges' own points added. Without the coupling it gave edges that are already printed above. These are the edges with it, where each level holds one electron.

```
 k-point     7 :       0.0000    0.5000    0.5000
  band No.  band energies     occupation
    467       4.2879      1.00000
    468       4.2879      1.00000
    469       4.4985      1.00000
    470       4.4985      1.00000
    471       7.3057      0.00000
    472       7.3057      0.00000
    473       7.8524      0.00000
    474       7.8524      0.00000
 k-point     8 :       0.5000    0.5000    0.5000
  band No.  band energies     occupation
    467       4.3136      1.00000
    468       4.3136      1.00000
    469       4.4803      1.00000
    470       4.4803      1.00000
    471       7.2814      0.00000
    472       7.2814      0.00000
    473       7.8727      0.00000
    474       7.8727      0.00000
```

The gap goes from 7.3112 − 4.4959 = 2.815 eV to 7.2814 − 4.4985 = 2.783 eV, a change of -0.032 eV. Added to HSE06's gap, that gives 3.62 eV. The spectrum below leaves the coupling out.

#### Which transitions are allowed

A transition's oscillator strength along an axis is f = ΔE |r|² / (ħ²/2m), with r the dipole between its two states, read from VASP's file WAVEDER. It is added up over degenerate levels, for one spin. ħ²/2m is 3.810 eV Å². Here and below, physical constants are CODATA's. V1 is the highest filled band and C1 the lowest empty one. Here a transition counts as allowed if f reaches 0.05 along some axis, as forbidden if it stays under 0.001, and as weak in between. These are the lowest at the points of the further run, among those from at most the 11 highest filled bands to at most the 7 lowest empty ones, with r²SCAN+rVV10's own energies.

At (0.333, 0.5, 0.333):

| ΔE (eV) | From | To | r² along x, y, z (Å²) | f along x | f along y | f along z | Kind |
| --- | --- | --- | --- | --- | --- | --- | --- |
| 2.835 | V1 (O p 72% and Pb s 17%) | C1 (O p 39% and Pb s 31%) | 0.0676, 0.0955, 0.4638 | 0.0503 | 0.0711 | 0.3452 | allowed |
| 3.002 | V2 (O p 95%) | C1 (O p 39% and Pb s 31%) | 0.0195, 0.0016, 0.0170 | 0.0154 | 0.0013 | 0.0134 | weak |
| 3.107 | V3 (O p 93%) | C1 (O p 39% and Pb s 31%) | 0.0035, 0.0090, 0.0088 | 0.0029 | 0.0073 | 0.0072 | weak |
| 3.230 | V4 (O p 95%) | C1 (O p 39% and Pb s 31%) | 0.0089, 0.0235, 0.0096 | 0.0075 | 0.0199 | 0.0081 | weak |
| 3.333 | V5 (O p 94%) | C1 (O p 39% and Pb s 31%) | 0.0541, 0.0030, 0.0548 | 0.0474 | 0.0026 | 0.0479 | weak |
| 3.370 | V6 (O p 94%) | C1 (O p 39% and Pb s 31%) | 0.0028, 0.0005, 0.0114 | 0.0025 | 0.0004 | 0.0101 | weak |
| 3.408 | V1 (O p 72% and Pb s 17%) | C2 (Ti d 75% and O p 15%) | 0.0006, 0.0009, 0.0106 | 0.0005 | 0.0008 | 0.0094 | weak |
| 3.420 | V7 (O p 95%) | C1 (O p 39% and Pb s 31%) | 0.0164, 0.0306, 0.0206 | 0.0147 | 0.0275 | 0.0185 | weak |
| 3.472 | V8 (O p 96%) | C1 (O p 39% and Pb s 31%) | 0.0136, 0.0018, 0.0274 | 0.0124 | 0.0017 | 0.0249 | weak |
| 3.521 | V9 (O p 92%) | C1 (O p 39% and Pb s 31%) | 0.0096, 0.0180, 0.0225 | 0.0088 | 0.0166 | 0.0208 | weak |
| 3.550 | V10 (O p 96%) | C1 (O p 39% and Pb s 31%) | 0.0134, 0.0047, 0.0059 | 0.0124 | 0.0044 | 0.0055 | weak |
| 3.574 | V2 (O p 95%) | C2 (Ti d 75% and O p 15%) | 0.0003, 0.0000, 0.0013 | 0.0002 | 0.0000 | 0.0012 | weak |

At (0, -0.333, 0.333):

| ΔE (eV) | From | To | r² along x, y, z (Å²) | f along x | f along y | f along z | Kind |
| --- | --- | --- | --- | --- | --- | --- | --- |
| 2.832 | V1 (O p 72% and Pb s 17%) | C1 (O p 40% and Pb s 32%) | 0.0651, 0.0840, 0.4317 | 0.0484 | 0.0624 | 0.3209 | allowed |
| 3.018 | V2 (O p 96%) | C1 (O p 40% and Pb s 32%) | 0.0048, 0.0093, 0.0042 | 0.0038 | 0.0074 | 0.0033 | weak |
| 3.115 | V3 (O p 96%) | C1 (O p 40% and Pb s 32%) | 0.0109, 0.0041, 0.0041 | 0.0089 | 0.0033 | 0.0033 | weak |
| 3.268 | V4 (O p 94%) | C1 (O p 40% and Pb s 32%) | 0.0051, 0.0232, 0.0062 | 0.0043 | 0.0199 | 0.0053 | weak |
| 3.354 | V5 (O p 95%) | C1 (O p 40% and Pb s 32%) | 0.0252, 0.0081, 0.0017 | 0.0222 | 0.0071 | 0.0015 | weak |
| 3.370 | V6 (O p 94%) | C1 (O p 40% and Pb s 32%) | 0.0007, 0.0134, 0.0072 | 0.0006 | 0.0118 | 0.0064 | weak |
| 3.397 | V1 (O p 72% and Pb s 17%) | C2 (Ti d 77% and O p 15%) | 0.0012, 0.0056, 0.0001 | 0.0010 | 0.0050 | 0.0001 | weak |
| 3.436 | V7 (O p 95%) | C1 (O p 40% and Pb s 32%) | 0.0043, 0.0016, 0.0138 | 0.0039 | 0.0014 | 0.0125 | weak |
| 3.519 | V8 (O p 92%) | C1 (O p 40% and Pb s 32%) | 0.0232, 0.0073, 0.1723 | 0.0214 | 0.0068 | 0.1592 | allowed |
| 3.557 | V9 (O p 94%) | C1 (O p 40% and Pb s 32%) | 0.0193, 0.0070, 0.0127 | 0.0180 | 0.0065 | 0.0118 | weak |
| 3.583 | V2 (O p 96%) | C2 (Ti d 77% and O p 15%) | 0.0002, 0.0009, 0.0003 | 0.0001 | 0.0009 | 0.0003 | forbidden |
| 3.586 | V10 (O p 95%) | C1 (O p 40% and Pb s 32%) | 0.0118, 0.0043, 0.0116 | 0.0111 | 0.0040 | 0.0109 | weak |

At Γ:

| ΔE (eV) | From | To | r² along x, y, z (Å²) | f along x | f along y | f along z | Kind |
| --- | --- | --- | --- | --- | --- | --- | --- |
| 2.879 | V1 (O p 72% and Pb s 17%) | C1 (O p 39% and Pb s 32%) | 0.0771, 0.0569, 0.3457 | 0.0583 | 0.0430 | 0.2612 | allowed |
| 3.017 | V2 (O p 95%) | C1 (O p 39% and Pb s 32%) | 0.0154, 0.0031, 0.0181 | 0.0122 | 0.0025 | 0.0144 | weak |
| 3.075 | V3 (O p 95%) | C1 (O p 39% and Pb s 32%) | 0.0006, 0.0006, 0.0038 | 0.0005 | 0.0005 | 0.0031 | weak |
| 3.218 | V4 (O p 95%) | C1 (O p 39% and Pb s 32%) | 0.0006, 0.0402, 0.0013 | 0.0005 | 0.0339 | 0.0011 | weak |
| 3.357 | V5 (O p 96%) | C1 (O p 39% and Pb s 32%) | 0.0019, 0.0086, 0.0116 | 0.0017 | 0.0076 | 0.0102 | weak |
| 3.396 | V6 (O p 93%) | C1 (O p 39% and Pb s 32%) | 0.0124, 0.0094, 0.0249 | 0.0111 | 0.0083 | 0.0222 | weak |
| 3.426 | V1 (O p 72% and Pb s 17%) | C2 (Ti d 76% and O p 14%) | 0.0000, 0.0016, 0.0014 | 0.0000 | 0.0015 | 0.0012 | weak |
| 3.427 | V7 (O p 94%) | C1 (O p 39% and Pb s 32%) | 0.0591, 0.0001, 0.0043 | 0.0532 | 0.0001 | 0.0039 | allowed |
| 3.468 | V8 (O p 93%) | C1 (O p 39% and Pb s 32%) | 0.0063, 0.0703, 0.0003 | 0.0057 | 0.0640 | 0.0003 | allowed |
| 3.506 | V9 (O p 93%) | C1 (O p 39% and Pb s 32%) | 0.0433, 0.0031, 0.1641 | 0.0399 | 0.0029 | 0.1510 | allowed |
| 3.565 | V2 (O p 95%) | C2 (Ti d 76% and O p 14%) | 0.0013, 0.0000, 0.0000 | 0.0012 | 0.0000 | 0.0000 | weak |
| 3.568 | V10 (O p 92%) | C1 (O p 39% and Pb s 32%) | 0.0007, 0.0362, 0.0300 | 0.0007 | 0.0339 | 0.0281 | weak |

The lowest transition, at (0, -0.333, 0.333), goes from O p 72% and Pb s 17% to O p 40% and Pb s 32%. It is allowed, with f = 0.321 along z.

#### The spectrum

These are rows of VASP's imaginary part, every 0.1 eV and then every 0.5, on the 3×2×3 mesh, from just under the gap, before any shift.

```
  frequency dependent IMAGINARY DIELECTRIC FUNCTION (independent particle, no local field effects) density-density
     E(ev)      X         Y         Z
    2.600000    0.000720    0.000924    0.004744
    2.700000    0.037734    0.048523    0.256301
    2.800000    0.300548    0.386865    2.100312
    2.900000    0.390454    0.484678    2.656443
    3.000000    0.177051    0.136665    0.588085
    3.100000    0.124291    0.084646    0.131270
    3.200000    0.126579    0.118000    0.118026
    3.300000    0.228299    0.162544    0.229423
    3.400000    0.414460    0.299298    0.654635
    3.500000    0.476394    0.386549    0.973387
    3.600000    0.425301    0.531152    0.707424
    3.700000    0.547177    0.796109    0.770584
    3.800000    0.762889    0.958727    0.896367
    3.900000    0.918633    1.031346    0.918760
    4.000000    0.949313    1.042431    0.950284
    4.100000    0.881136    0.978713    0.892594
    4.200000    0.683920    1.084791    0.943380
    4.300000    0.527004    0.990698    0.981440
    4.400000    0.542535    0.908452    0.994128
    4.500000    0.878243    1.072079    1.116205
    4.600000    1.260776    1.440757    1.320822
    4.700000    1.265907    1.663393    1.477261
    4.800000    1.363693    2.055057    1.566554
    4.900000    1.482100    2.135671    1.665025
    5.000000    1.734935    2.064856    1.959638
    5.100000    1.954582    2.037372    2.293228
    5.200000    2.013092    2.195928    2.469801
    5.300000    2.009854    2.397980    2.795402
    5.400000    2.226341    2.485801    3.252412
    5.500000    2.353803    2.611242    3.327440
    5.600000    2.617280    2.808601    3.299953
    5.700000    2.883142    2.966412    3.335282
    5.800000    3.054754    3.014200    3.385744
    5.900000    3.112099    3.052867    3.394698
    6.000000    3.143069    3.147770    3.517443
    6.100000    3.326251    3.187457    3.630529
    6.200000    3.393857    3.325103    3.415069
    6.300000    3.534567    3.494077    3.300935
    6.400000    3.587311    3.535595    3.312443
    6.500000    3.479438    3.516865    3.341516
    6.600000    3.553665    3.588014    3.477744
    6.700000    3.931664    4.012164    3.714314
    6.800000    4.005487    4.176268    3.761144
    6.900000    3.803584    4.017681    3.737376
    7.000000    3.518257    3.894544    3.673079
    7.100000    3.437602    3.826362    3.693809
    7.200000    3.431095    3.748401    3.881678
    7.300000    3.311138    3.715888    4.025661
    7.400000    3.158721    3.812934    3.888796
    7.500000    3.160747    3.895022    3.846480
    7.600000    3.206406    3.880911    3.798550
    7.700000    3.335453    3.811063    3.777927
    7.800000    3.469301    3.797667    3.657866
    7.900000    3.452725    3.745083    3.706857
    8.000000    3.536212    3.822275    3.796599
    8.100000    3.653854    3.921577    3.805572
    8.200000    3.751471    3.848102    3.869927
    8.300000    3.760746    3.752222    3.868226
    8.400000    3.732547    3.750911    3.788668
    8.500000    3.821274    3.795180    3.878617
    8.600000    3.905435    3.944370    3.980634
    8.700000    4.051988    4.035551    4.023293
    8.800000    4.129541    3.900197    3.950794
    8.900000    4.101014    3.805902    3.842668
    9.000000    4.034856    3.833501    3.841948
    9.100000    4.033416    3.943755    3.876528
    9.200000    4.014188    3.916474    3.820301
    9.300000    3.959993    3.893626    3.848445
    9.400000    4.066492    4.019306    3.918697
    9.500000    4.020572    3.845252    3.779807
    9.600000    3.839579    3.706988    3.725704
    9.700000    3.766640    3.676879    3.688734
    9.800000    3.713624    3.603889    3.671218
    9.900000    3.683205    3.610112    3.622300
   10.000000    3.677868    3.627241    3.509270
   10.100000    3.650969    3.609988    3.391412
   10.200000    3.650002    3.635052    3.357018
   10.300000    3.632239    3.575208    3.281379
   10.400000    3.482168    3.346903    3.224811
   10.500000    3.430110    3.290573    3.222220
   10.600000    3.306816    3.231825    3.213189
   10.700000    3.173642    3.167544    3.163220
   10.800000    3.197552    3.130893    3.074492
   10.900000    3.165404    3.003857    3.014336
   11.000000    3.181051    2.869366    2.983228
   11.100000    3.218954    2.847022    2.978735
   11.200000    3.214471    2.916543    2.983966
   11.300000    3.237248    2.992599    3.054353
   11.400000    3.278966    2.967945    2.976739
   11.500000    3.251069    2.856576    2.922751
   11.600000    3.159413    2.793248    2.920766
   11.700000    3.026162    2.779478    2.897201
   11.800000    2.895826    2.725326    2.827280
   11.900000    2.843594    2.639168    2.705615
   12.000000    2.745545    2.554084    2.571692
   12.100000    2.578070    2.463633    2.453322
   12.200000    2.448920    2.380924    2.378851
   12.300000    2.369205    2.280546    2.325738
   12.400000    2.276491    2.247223    2.300487
   12.500000    2.159856    2.240329    2.223804
   12.600000    2.026038    2.167970    2.135920
   12.700000    1.935933    2.055458    2.048824
   12.800000    1.844756    1.966148    1.956102
   13.000000    1.692200    1.813670    1.816684
   13.500000    1.554124    1.490759    1.502335
   14.000000    1.321666    1.255570    1.279559
   14.500000    1.237709    1.173488    1.179506
   15.000000    1.184263    1.149395    1.177435
   15.500000    1.262918    1.213830    1.240244
   16.000000    1.759222    1.513965    1.545114
   16.500000    2.411544    2.041880    2.086421
   17.000000    2.494564    2.242266    2.282778
   17.500000    2.374591    2.456355    2.653287
   18.000000    3.028413    3.105985    3.287758
```

Every transition under 30 eV was moved up by the 0.830 eV that brings the gap to HSE06's, with its dipole kept, and ε₁ was found again. That takes the mean static permittivity from 3.99 to 3.71, with principal values from 3.61 to 3.82.

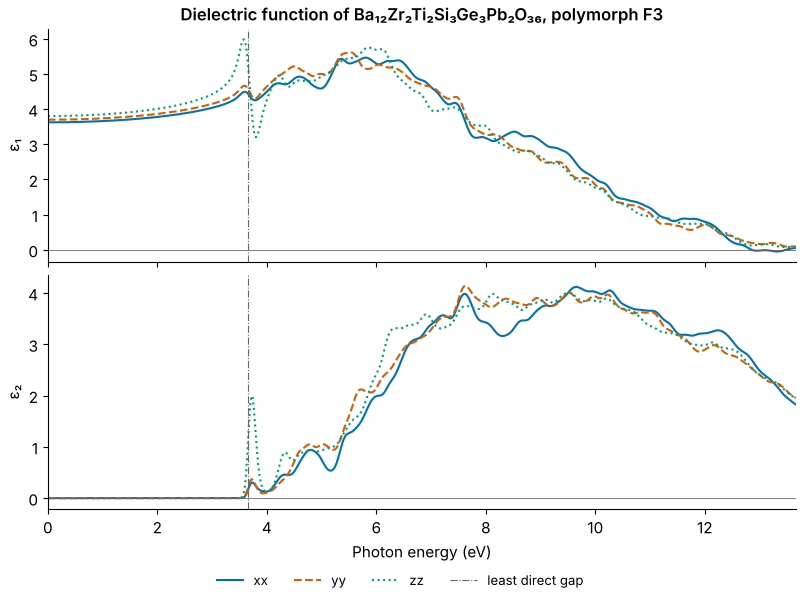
The real (top) and imaginary (bottom) diagonal parts of the dielectric tensor from independent transitions in r²SCAN+rVV10, moved up by 0.83 eV to HSE06's gap, smoothed by 0.05 eV.

The table gives the tensor that results, in the axes above, each value as a mean over 0.02 eV. The complex index is n + ik = √ε, the absorption coefficient is α = 4πk/λ, and the reflectance face on is |(√ε − 1)/(√ε + 1)|². In the table n, k and α are those of the mean of the tensor's diagonal, and R is the mean over its three principal polarisations.

| Energy (eV) | ε₁ xx | ε₁ yy | ε₁ zz | ε₁ xy | ε₁ xz | ε₁ yz | ε₂ xx | ε₂ yy | ε₂ zz | ε₂ xy | ε₂ xz | ε₂ yz | n | k | α (1/µm) | R (%) |
| --- | --- | --- | --- | --- | --- | --- | --- | --- | --- | --- | --- | --- | --- | --- | --- | --- |
| 0.0 | 3.63 | 3.70 | 3.81 | 0.02 | -0.05 | -0.02 | 0.00 | 0.00 | 0.00 | 0.00 | 0.00 | 0.00 | 1.926 | 0.000 | 0.00 | 10.0 |
| 0.5 | 3.63 | 3.71 | 3.82 | 0.02 | -0.05 | -0.02 | 0.00 | 0.00 | 0.00 | 0.00 | 0.00 | 0.00 | 1.929 | 0.000 | 0.00 | 10.1 |
| 1.0 | 3.66 | 3.74 | 3.85 | 0.02 | -0.06 | -0.02 | 0.00 | 0.00 | 0.00 | 0.00 | 0.00 | 0.00 | 1.937 | 0.000 | 0.00 | 10.2 |
| 1.5 | 3.71 | 3.79 | 3.91 | 0.03 | -0.06 | -0.03 | 0.00 | 0.00 | 0.00 | 0.00 | 0.00 | 0.00 | 1.950 | 0.000 | 0.00 | 10.4 |
| 2.0 | 3.78 | 3.87 | 4.01 | 0.03 | -0.07 | -0.04 | 0.00 | 0.00 | 0.00 | 0.00 | 0.00 | 0.00 | 1.971 | 0.000 | 0.00 | 10.7 |
| 2.5 | 3.88 | 3.98 | 4.16 | 0.04 | -0.09 | -0.06 | 0.00 | 0.00 | 0.00 | 0.00 | 0.00 | 0.00 | 2.002 | 0.000 | 0.00 | 11.1 |
| 2.7 | 3.94 | 4.04 | 4.25 | 0.05 | -0.10 | -0.07 | 0.00 | 0.00 | 0.00 | 0.00 | 0.00 | 0.00 | 2.018 | 0.000 | 0.00 | 11.4 |
| 2.8 | 3.97 | 4.07 | 4.30 | 0.05 | -0.11 | -0.08 | 0.00 | 0.00 | 0.00 | 0.00 | 0.00 | 0.00 | 2.028 | 0.000 | 0.00 | 11.5 |
| 2.9 | 4.00 | 4.11 | 4.36 | 0.06 | -0.12 | -0.09 | 0.00 | 0.00 | 0.00 | 0.00 | 0.00 | 0.00 | 2.038 | 0.000 | 0.00 | 11.7 |
| 3.0 | 4.04 | 4.15 | 4.43 | 0.07 | -0.13 | -0.10 | 0.00 | 0.00 | 0.00 | 0.00 | 0.00 | 0.00 | 2.051 | 0.000 | 0.00 | 11.8 |
| 3.1 | 4.08 | 4.20 | 4.51 | 0.07 | -0.15 | -0.12 | 0.00 | 0.00 | 0.00 | 0.00 | 0.00 | 0.00 | 2.065 | 0.000 | 0.00 | 12.1 |
| 3.2 | 4.13 | 4.25 | 4.62 | 0.09 | -0.18 | -0.15 | 0.00 | 0.00 | 0.00 | 0.00 | 0.00 | 0.00 | 2.082 | 0.000 | 0.00 | 12.3 |
| 3.3 | 4.19 | 4.31 | 4.77 | 0.11 | -0.22 | -0.19 | 0.00 | 0.00 | 0.00 | 0.00 | 0.00 | 0.00 | 2.103 | 0.000 | 0.00 | 12.6 |
| 3.4 | 4.26 | 4.40 | 5.01 | 0.14 | -0.29 | -0.27 | 0.00 | 0.00 | 0.00 | 0.00 | 0.00 | 0.00 | 2.135 | 0.000 | 0.00 | 13.1 |
| 3.5 | 4.39 | 4.55 | 5.57 | 0.22 | -0.48 | -0.48 | 0.00 | 0.00 | 0.00 | 0.00 | 0.00 | 0.00 | 2.199 | 0.000 | 0.00 | 13.9 |
| 3.6 | 4.55 | 4.73 | 6.31 | 0.33 | -0.73 | -0.77 | 0.00 | 0.00 | 0.00 | 0.00 | 0.00 | 0.00 | 2.280 | 0.000 | 0.00 | 15.0 |
| 3.7 | 4.33 | 4.43 | 4.31 | 0.02 | 0.05 | 0.13 | 0.43 | 0.55 | 2.99 | 0.47 | -1.09 | -1.26 | 2.110 | 0.313 | 11.73 | 15.2 |
| 3.8 | 4.23 | 4.26 | 2.91 | -0.19 | 0.56 | 0.74 | 0.21 | 0.21 | 1.05 | 0.17 | -0.37 | -0.43 | 1.953 | 0.126 | 4.85 | 11.2 |
| 3.9 | 4.35 | 4.48 | 3.76 | -0.07 | 0.27 | 0.42 | 0.14 | 0.08 | 0.17 | 0.06 | -0.06 | -0.06 | 2.050 | 0.031 | 1.24 | 11.8 |
| 4.0 | 4.50 | 4.65 | 4.27 | -0.01 | 0.12 | 0.28 | 0.12 | 0.11 | 0.11 | 0.07 | -0.04 | -0.02 | 2.115 | 0.026 | 1.07 | 12.8 |
| 4.1 | 4.66 | 4.79 | 4.67 | 0.02 | 0.01 | 0.18 | 0.18 | 0.15 | 0.17 | 0.10 | -0.06 | -0.01 | 2.170 | 0.038 | 1.59 | 13.6 |
| 4.2 | 4.76 | 4.94 | 5.00 | 0.01 | -0.06 | 0.12 | 0.36 | 0.26 | 0.49 | 0.12 | -0.20 | -0.03 | 2.215 | 0.084 | 3.56 | 14.4 |
| 4.3 | 4.71 | 5.02 | 4.86 | 0.01 | 0.11 | 0.08 | 0.47 | 0.36 | 0.94 | 0.13 | -0.37 | -0.10 | 2.209 | 0.133 | 5.82 | 14.4 |
| 4.4 | 4.72 | 5.15 | 4.57 | 0.00 | 0.38 | 0.19 | 0.44 | 0.48 | 0.81 | 0.16 | -0.21 | -0.20 | 2.197 | 0.131 | 5.85 | 14.2 |
| 4.5 | 4.88 | 5.25 | 4.79 | 0.05 | 0.32 | 0.36 | 0.50 | 0.70 | 0.71 | 0.16 | 0.13 | -0.07 | 2.234 | 0.142 | 6.47 | 14.7 |
| 4.6 | 4.94 | 5.13 | 4.81 | -0.01 | -0.05 | 0.27 | 0.71 | 0.95 | 0.89 | 0.36 | 0.16 | 0.13 | 2.235 | 0.190 | 8.86 | 14.9 |
| 4.7 | 4.88 | 5.08 | 4.82 | -0.23 | -0.11 | 0.19 | 0.87 | 0.99 | 0.89 | 0.35 | -0.17 | 0.16 | 2.229 | 0.206 | 9.79 | 14.9 |
| 4.8 | 4.72 | 4.94 | 4.79 | -0.39 | 0.12 | 0.04 | 0.96 | 1.08 | 0.97 | 0.20 | -0.25 | 0.20 | 2.207 | 0.228 | 11.07 | 14.6 |
| 4.9 | 4.62 | 4.97 | 4.83 | -0.34 | 0.24 | 0.01 | 0.89 | 0.96 | 0.89 | 0.00 | -0.13 | 0.11 | 2.202 | 0.208 | 10.31 | 14.4 |
| 5.0 | 4.56 | 5.02 | 4.93 | -0.23 | 0.24 | -0.06 | 0.76 | 1.07 | 0.94 | -0.02 | -0.01 | 0.14 | 2.209 | 0.209 | 10.58 | 14.5 |
| 5.1 | 4.73 | 4.97 | 5.01 | -0.21 | 0.15 | -0.15 | 0.55 | 1.02 | 0.96 | 0.03 | 0.04 | 0.01 | 2.222 | 0.190 | 9.84 | 14.7 |
| 5.2 | 5.04 | 5.12 | 5.11 | -0.31 | 0.11 | -0.10 | 0.52 | 0.92 | 0.99 | 0.08 | -0.03 | -0.07 | 2.263 | 0.179 | 9.45 | 15.2 |
| 5.3 | 5.42 | 5.43 | 5.29 | -0.48 | 0.21 | -0.10 | 0.73 | 0.99 | 1.06 | -0.10 | -0.04 | -0.17 | 2.328 | 0.199 | 10.70 | 16.2 |
| 5.4 | 5.43 | 5.60 | 5.41 | -0.33 | 0.21 | 0.06 | 1.19 | 1.35 | 1.26 | -0.39 | 0.06 | -0.23 | 2.357 | 0.269 | 14.71 | 16.9 |
| 5.5 | 5.27 | 5.61 | 5.45 | -0.08 | 0.21 | 0.15 | 1.26 | 1.58 | 1.43 | -0.36 | 0.06 | -0.12 | 2.353 | 0.302 | 16.84 | 17.0 |
| 5.6 | 5.34 | 5.61 | 5.45 | -0.05 | 0.23 | 0.11 | 1.33 | 1.94 | 1.57 | -0.28 | 0.17 | -0.04 | 2.363 | 0.341 | 19.35 | 17.3 |
| 5.7 | 5.40 | 5.28 | 5.57 | 0.00 | 0.12 | 0.03 | 1.44 | 2.16 | 1.61 | -0.31 | 0.25 | -0.08 | 2.357 | 0.369 | 21.32 | 17.4 |
| 5.8 | 5.49 | 5.14 | 5.75 | 0.08 | 0.07 | 0.07 | 1.66 | 2.07 | 1.86 | -0.21 | 0.26 | -0.14 | 2.370 | 0.393 | 23.12 | 17.7 |
| 5.9 | 5.42 | 5.14 | 5.75 | 0.02 | -0.08 | 0.15 | 1.90 | 2.05 | 2.20 | -0.26 | 0.31 | -0.19 | 2.371 | 0.432 | 25.86 | 17.9 |
| 6.0 | 5.28 | 5.28 | 5.67 | 0.22 | -0.20 | 0.30 | 2.01 | 2.12 | 2.42 | -0.32 | 0.13 | -0.13 | 2.371 | 0.460 | 28.00 | 18.1 |
| 6.1 | 5.28 | 5.25 | 5.74 | 0.37 | -0.09 | 0.35 | 1.98 | 2.36 | 2.65 | -0.06 | 0.02 | 0.08 | 2.380 | 0.489 | 30.26 | 18.4 |
| 6.2 | 5.39 | 5.18 | 5.57 | 0.14 | -0.02 | 0.14 | 2.16 | 2.45 | 3.17 | 0.19 | 0.08 | 0.24 | 2.382 | 0.544 | 34.20 | 18.8 |
| 6.3 | 5.35 | 5.19 | 5.15 | -0.07 | -0.10 | -0.02 | 2.32 | 2.57 | 3.32 | -0.01 | 0.13 | 0.14 | 2.360 | 0.579 | 37.00 | 18.9 |
| 6.4 | 5.41 | 5.13 | 4.90 | 0.05 | -0.15 | -0.10 | 2.52 | 2.76 | 3.31 | -0.10 | 0.06 | 0.03 | 2.349 | 0.609 | 39.51 | 19.0 |
| 6.5 | 5.32 | 5.03 | 4.79 | 0.08 | -0.16 | -0.07 | 2.82 | 2.92 | 3.32 | -0.03 | 0.03 | -0.16 | 2.337 | 0.646 | 42.55 | 19.1 |
| 6.6 | 5.13 | 4.86 | 4.62 | 0.04 | -0.16 | 0.12 | 3.02 | 3.02 | 3.39 | 0.00 | -0.05 | -0.25 | 2.310 | 0.680 | 45.50 | 19.1 |
| 6.7 | 4.92 | 4.78 | 4.50 | -0.07 | -0.07 | 0.28 | 3.10 | 3.03 | 3.37 | -0.03 | -0.11 | -0.10 | 2.284 | 0.693 | 47.07 | 18.9 |
| 6.8 | 4.83 | 4.72 | 4.47 | -0.03 | 0.02 | 0.21 | 3.12 | 3.12 | 3.46 | -0.23 | -0.06 | 0.03 | 2.276 | 0.710 | 48.95 | 19.0 |
| 6.9 | 4.80 | 4.66 | 4.24 | 0.17 | 0.04 | 0.16 | 3.27 | 3.17 | 3.62 | -0.23 | 0.07 | -0.01 | 2.262 | 0.741 | 51.82 | 19.2 |
| 7.0 | 4.61 | 4.65 | 3.95 | 0.23 | -0.11 | 0.19 | 3.39 | 3.28 | 3.50 | -0.14 | 0.14 | 0.01 | 2.231 | 0.760 | 53.91 | 19.1 |
| 7.1 | 4.51 | 4.56 | 3.94 | 0.28 | -0.18 | 0.17 | 3.48 | 3.44 | 3.32 | -0.08 | 0.03 | 0.03 | 2.220 | 0.769 | 55.34 | 19.0 |
| 7.2 | 4.30 | 4.39 | 4.00 | 0.32 | -0.19 | 0.17 | 3.58 | 3.52 | 3.30 | 0.01 | 0.01 | 0.00 | 2.202 | 0.788 | 57.48 | 19.0 |
| 7.3 | 4.12 | 4.29 | 4.00 | 0.33 | -0.27 | 0.22 | 3.53 | 3.54 | 3.35 | 0.11 | -0.09 | 0.00 | 2.184 | 0.795 | 58.85 | 18.9 |
| 7.4 | 4.18 | 4.32 | 4.06 | 0.24 | -0.21 | 0.30 | 3.49 | 3.54 | 3.41 | 0.29 | -0.24 | 0.04 | 2.194 | 0.793 | 59.44 | 18.9 |
| 7.5 | 4.16 | 4.37 | 4.02 | 0.00 | -0.10 | 0.31 | 3.82 | 3.87 | 3.65 | 0.26 | -0.31 | 0.20 | 2.216 | 0.853 | 64.85 | 19.9 |
| 7.6 | 3.75 | 3.97 | 3.79 | 0.00 | 0.08 | 0.18 | 4.02 | 4.18 | 3.75 | 0.07 | -0.33 | 0.30 | 2.165 | 0.920 | 70.90 | 20.3 |
| 7.7 | 3.32 | 3.57 | 3.63 | 0.15 | 0.17 | 0.03 | 3.90 | 4.08 | 3.75 | 0.07 | -0.19 | 0.26 | 2.093 | 0.934 | 72.87 | 19.8 |
| 7.8 | 3.16 | 3.43 | 3.53 | 0.15 | 0.17 | 0.02 | 3.59 | 3.91 | 3.70 | 0.21 | -0.13 | 0.13 | 2.050 | 0.910 | 71.95 | 19.1 |
| 7.9 | 3.22 | 3.35 | 3.53 | 0.04 | 0.20 | 0.07 | 3.44 | 3.85 | 3.68 | 0.26 | -0.04 | 0.13 | 2.041 | 0.896 | 71.71 | 18.8 |
| 8.0 | 3.19 | 3.27 | 3.55 | -0.02 | 0.13 | 0.08 | 3.44 | 3.78 | 3.80 | 0.21 | 0.05 | 0.17 | 2.036 | 0.901 | 73.09 | 18.8 |
| 8.1 | 3.09 | 3.27 | 3.34 | -0.02 | 0.04 | 0.02 | 3.36 | 3.70 | 4.02 | 0.23 | 0.01 | 0.18 | 2.018 | 0.915 | 75.09 | 18.8 |
| 8.2 | 3.10 | 3.29 | 3.06 | -0.13 | 0.09 | 0.01 | 3.20 | 3.78 | 3.93 | 0.25 | 0.00 | 0.13 | 1.995 | 0.912 | 75.79 | 18.6 |
| 8.3 | 3.21 | 3.19 | 3.01 | -0.22 | 0.05 | 0.04 | 3.15 | 3.87 | 3.84 | 0.14 | 0.05 | 0.14 | 1.990 | 0.910 | 76.51 | 18.5 |
| 8.4 | 3.30 | 3.01 | 2.91 | -0.17 | 0.02 | 0.00 | 3.18 | 3.90 | 3.83 | 0.00 | 0.01 | 0.17 | 1.979 | 0.919 | 78.22 | 18.6 |
| 8.5 | 3.38 | 2.91 | 2.84 | -0.07 | 0.04 | -0.07 | 3.28 | 3.82 | 3.79 | 0.02 | -0.01 | 0.12 | 1.972 | 0.920 | 79.30 | 18.6 |
| 8.6 | 3.33 | 2.86 | 2.74 | -0.08 | 0.05 | -0.02 | 3.45 | 3.80 | 3.70 | 0.08 | 0.02 | 0.02 | 1.961 | 0.931 | 81.18 | 18.7 |
| 8.7 | 3.21 | 2.79 | 2.85 | -0.16 | 0.02 | 0.07 | 3.46 | 3.76 | 3.66 | 0.06 | 0.02 | 0.08 | 1.953 | 0.929 | 81.92 | 18.5 |
| 8.8 | 3.25 | 2.83 | 2.80 | -0.15 | 0.03 | 0.02 | 3.49 | 3.77 | 3.79 | -0.07 | -0.03 | 0.13 | 1.960 | 0.939 | 83.79 | 18.7 |
| 8.9 | 3.20 | 2.74 | 2.72 | -0.02 | 0.10 | -0.01 | 3.63 | 3.91 | 3.80 | -0.08 | 0.00 | 0.08 | 1.955 | 0.967 | 87.21 | 19.1 |
| 9.0 | 3.11 | 2.54 | 2.66 | 0.00 | 0.10 | 0.04 | 3.72 | 3.89 | 3.85 | 0.01 | 0.05 | 0.08 | 1.934 | 0.987 | 90.07 | 19.3 |
| 9.1 | 2.97 | 2.47 | 2.52 | -0.04 | 0.07 | 0.01 | 3.77 | 3.77 | 3.88 | 0.05 | 0.10 | 0.13 | 1.909 | 0.997 | 91.98 | 19.3 |
| 9.2 | 2.91 | 2.49 | 2.44 | -0.07 | 0.02 | 0.00 | 3.73 | 3.74 | 3.80 | 0.03 | 0.12 | 0.09 | 1.896 | 0.991 | 92.37 | 19.1 |
| 9.3 | 2.90 | 2.51 | 2.49 | -0.08 | -0.01 | 0.03 | 3.81 | 3.78 | 3.85 | 0.01 | 0.09 | 0.12 | 1.906 | 0.999 | 94.21 | 19.3 |
| 9.4 | 2.82 | 2.48 | 2.38 | -0.09 | -0.02 | -0.02 | 3.88 | 3.90 | 3.97 | -0.03 | 0.10 | 0.14 | 1.903 | 1.030 | 98.09 | 19.8 |
| 9.5 | 2.76 | 2.30 | 2.22 | -0.03 | -0.05 | -0.06 | 4.00 | 4.03 | 4.01 | -0.04 | 0.08 | 0.11 | 1.887 | 1.064 | 102.49 | 20.3 |
| 9.6 | 2.57 | 2.06 | 2.02 | -0.04 | -0.03 | -0.07 | 4.12 | 3.96 | 3.98 | 0.01 | 0.09 | 0.06 | 1.845 | 1.089 | 105.99 | 20.5 |
| 9.7 | 2.35 | 2.03 | 1.94 | -0.08 | -0.07 | -0.04 | 4.11 | 3.82 | 3.86 | -0.03 | 0.09 | 0.01 | 1.812 | 1.085 | 106.63 | 20.2 |
| 9.8 | 2.21 | 2.05 | 1.93 | -0.02 | -0.08 | 0.02 | 4.05 | 3.81 | 3.83 | -0.06 | 0.08 | 0.00 | 1.799 | 1.083 | 107.56 | 20.1 |
| 9.9 | 2.14 | 2.02 | 1.86 | 0.00 | -0.11 | 0.08 | 4.03 | 3.90 | 3.87 | -0.02 | 0.09 | 0.02 | 1.792 | 1.097 | 110.11 | 20.4 |
| 10.0 | 2.01 | 1.83 | 1.75 | -0.02 | -0.14 | 0.11 | 4.03 | 3.95 | 3.84 | -0.01 | 0.06 | 0.09 | 1.765 | 1.117 | 113.23 | 20.6 |
| 10.1 | 1.92 | 1.77 | 1.74 | -0.05 | -0.17 | 0.13 | 3.96 | 3.87 | 3.81 | -0.01 | 0.02 | 0.18 | 1.745 | 1.112 | 113.83 | 20.4 |
| 10.2 | 1.89 | 1.68 | 1.61 | -0.03 | -0.18 | -0.02 | 4.03 | 4.00 | 3.93 | -0.08 | -0.04 | 0.31 | 1.741 | 1.144 | 118.24 | 21.0 |
| 10.3 | 1.64 | 1.40 | 1.41 | 0.07 | -0.14 | -0.17 | 4.06 | 3.91 | 3.82 | -0.04 | -0.11 | 0.19 | 1.686 | 1.166 | 121.67 | 21.4 |
| 10.4 | 1.47 | 1.34 | 1.36 | 0.02 | -0.06 | -0.15 | 3.89 | 3.74 | 3.74 | 0.06 | -0.11 | 0.09 | 1.648 | 1.151 | 121.29 | 20.9 |
| 10.5 | 1.45 | 1.34 | 1.30 | -0.06 | -0.02 | -0.13 | 3.77 | 3.68 | 3.69 | 0.04 | -0.08 | 0.05 | 1.631 | 1.139 | 121.18 | 20.6 |
| 10.6 | 1.41 | 1.26 | 1.23 | -0.09 | -0.03 | -0.10 | 3.74 | 3.64 | 3.68 | -0.03 | -0.03 | 0.02 | 1.614 | 1.142 | 122.68 | 20.7 |
| 10.7 | 1.38 | 1.28 | 1.11 | -0.04 | -0.02 | -0.06 | 3.68 | 3.59 | 3.64 | -0.10 | -0.06 | 0.00 | 1.597 | 1.138 | 123.42 | 20.6 |
| 10.8 | 1.34 | 1.22 | 1.01 | 0.04 | 0.00 | -0.05 | 3.68 | 3.63 | 3.54 | -0.11 | 0.00 | 0.02 | 1.580 | 1.145 | 125.30 | 20.7 |
| 10.9 | 1.26 | 1.13 | 0.96 | 0.11 | -0.04 | -0.06 | 3.66 | 3.61 | 3.42 | -0.03 | -0.01 | -0.03 | 1.558 | 1.145 | 126.45 | 20.7 |
| 11.0 | 1.20 | 1.05 | 0.97 | 0.05 | -0.03 | 0.03 | 3.65 | 3.62 | 3.36 | 0.02 | 0.03 | -0.05 | 1.545 | 1.147 | 127.90 | 20.7 |
| 11.1 | 1.06 | 0.86 | 0.92 | 0.05 | -0.10 | 0.09 | 3.65 | 3.62 | 3.31 | 0.00 | 0.05 | 0.03 | 1.516 | 1.163 | 130.84 | 21.1 |
| 11.2 | 0.93 | 0.71 | 0.91 | 0.05 | -0.17 | 0.05 | 3.53 | 3.42 | 3.24 | 0.05 | 0.00 | 0.10 | 1.475 | 1.151 | 130.66 | 20.8 |
| 11.3 | 0.91 | 0.76 | 0.91 | 0.01 | -0.15 | 0.02 | 3.44 | 3.29 | 3.22 | 0.04 | -0.09 | 0.12 | 1.464 | 1.134 | 129.90 | 20.4 |
| 11.4 | 0.81 | 0.70 | 0.86 | 0.01 | -0.09 | -0.01 | 3.36 | 3.26 | 3.22 | 0.03 | -0.11 | 0.13 | 1.443 | 1.136 | 131.25 | 20.5 |
| 11.5 | 0.83 | 0.69 | 0.78 | 0.02 | -0.07 | -0.03 | 3.19 | 3.17 | 3.18 | 0.04 | -0.07 | 0.13 | 1.422 | 1.120 | 130.49 | 20.1 |
| 11.6 | 0.90 | 0.64 | 0.73 | 0.00 | -0.11 | -0.07 | 3.19 | 3.15 | 3.09 | 0.09 | -0.06 | 0.11 | 1.413 | 1.113 | 130.82 | 20.0 |
| 11.7 | 0.87 | 0.56 | 0.74 | -0.08 | -0.12 | -0.07 | 3.18 | 3.04 | 3.03 | 0.06 | -0.08 | 0.07 | 1.394 | 1.106 | 131.12 | 19.9 |
| 11.8 | 0.89 | 0.57 | 0.75 | -0.07 | -0.15 | -0.04 | 3.16 | 2.91 | 2.99 | -0.01 | -0.12 | 0.07 | 1.386 | 1.089 | 130.24 | 19.5 |
| 11.9 | 0.85 | 0.67 | 0.73 | -0.04 | -0.13 | -0.04 | 3.22 | 2.84 | 2.98 | -0.03 | -0.19 | 0.10 | 1.389 | 1.085 | 130.89 | 19.3 |
| 12.0 | 0.80 | 0.72 | 0.73 | -0.02 | -0.07 | -0.07 | 3.20 | 2.89 | 2.97 | -0.01 | -0.20 | 0.08 | 1.390 | 1.087 | 132.20 | 19.3 |
| 12.1 | 0.74 | 0.68 | 0.70 | -0.04 | -0.08 | -0.05 | 3.23 | 2.97 | 3.04 | -0.01 | -0.19 | 0.07 | 1.391 | 1.107 | 135.78 | 19.9 |
| 12.2 | 0.65 | 0.54 | 0.55 | -0.02 | -0.05 | -0.05 | 3.27 | 2.99 | 3.02 | -0.06 | -0.26 | 0.08 | 1.366 | 1.134 | 140.16 | 20.6 |
| 12.3 | 0.49 | 0.43 | 0.51 | 0.02 | 0.02 | -0.06 | 3.27 | 2.89 | 2.93 | -0.05 | -0.25 | 0.09 | 1.331 | 1.138 | 141.82 | 20.8 |
| 12.4 | 0.34 | 0.42 | 0.47 | 0.04 | 0.06 | -0.07 | 3.20 | 2.80 | 2.93 | -0.03 | -0.25 | 0.09 | 1.306 | 1.139 | 143.20 | 21.0 |
| 12.5 | 0.21 | 0.39 | 0.39 | 0.04 | 0.11 | -0.06 | 3.07 | 2.78 | 2.90 | 0.00 | -0.23 | 0.12 | 1.279 | 1.141 | 144.61 | 21.2 |
| 12.6 | 0.16 | 0.31 | 0.27 | 0.05 | 0.15 | -0.13 | 2.93 | 2.75 | 2.86 | -0.01 | -0.20 | 0.13 | 1.245 | 1.142 | 145.79 | 21.5 |
| 12.7 | 0.14 | 0.25 | 0.17 | 0.08 | 0.18 | -0.16 | 2.86 | 2.66 | 2.74 | 0.03 | -0.16 | 0.08 | 1.214 | 1.134 | 145.94 | 21.5 |
| 12.8 | 0.04 | 0.21 | 0.12 | 0.06 | 0.20 | -0.15 | 2.78 | 2.58 | 2.61 | 0.09 | -0.10 | 0.05 | 1.180 | 1.126 | 146.14 | 21.6 |
| 12.9 | -0.03 | 0.18 | 0.12 | 0.00 | 0.16 | -0.15 | 2.63 | 2.49 | 2.48 | 0.10 | -0.04 | 0.04 | 1.146 | 1.105 | 144.51 | 21.4 |
| 13.0 | -0.02 | 0.16 | 0.14 | -0.04 | 0.13 | -0.14 | 2.48 | 2.41 | 2.40 | 0.07 | -0.05 | 0.02 | 1.124 | 1.081 | 142.49 | 20.9 |
| 13.1 | -0.01 | 0.16 | 0.16 | -0.03 | 0.15 | -0.13 | 2.39 | 2.31 | 2.34 | 0.02 | -0.04 | 0.01 | 1.107 | 1.059 | 140.60 | 20.4 |
| 13.2 | -0.03 | 0.20 | 0.16 | 0.01 | 0.15 | -0.14 | 2.31 | 2.26 | 2.31 | 0.04 | 0.01 | 0.01 | 1.097 | 1.045 | 139.87 | 20.2 |
| 13.3 | -0.05 | 0.19 | 0.10 | -0.02 | 0.10 | -0.16 | 2.20 | 2.25 | 2.25 | 0.06 | 0.03 | -0.03 | 1.076 | 1.039 | 139.99 | 20.3 |
| 13.4 | -0.04 | 0.12 | 0.08 | -0.04 | 0.07 | -0.12 | 2.06 | 2.20 | 2.16 | 0.04 | 0.01 | -0.07 | 1.047 | 1.022 | 138.83 | 20.1 |
| 13.5 | 0.01 | 0.09 | 0.08 | -0.02 | 0.06 | -0.08 | 1.96 | 2.08 | 2.07 | 0.03 | 0.00 | -0.05 | 1.023 | 0.995 | 136.12 | 19.5 |
| 13.6 | 0.04 | 0.09 | 0.07 | -0.01 | 0.06 | -0.09 | 1.88 | 1.99 | 1.99 | 0.05 | -0.01 | -0.02 | 1.005 | 0.971 | 133.78 | 19.0 |
| 14.0 | 0.29 | 0.16 | 0.17 | -0.05 | 0.04 | -0.05 | 1.65 | 1.68 | 1.71 | 0.03 | -0.02 | -0.08 | 0.974 | 0.861 | 122.18 | 16.0 |
| 14.5 | 0.40 | 0.38 | 0.36 | -0.07 | 0.04 | -0.03 | 1.46 | 1.43 | 1.39 | -0.01 | 0.00 | -0.02 | 0.963 | 0.740 | 108.72 | 12.5 |
| 15.0 | 0.66 | 0.63 | 0.60 | -0.07 | 0.06 | -0.04 | 1.30 | 1.24 | 1.26 | 0.00 | -0.01 | -0.04 | 1.011 | 0.627 | 95.34 | 8.9 |
| 15.5 | 0.90 | 0.85 | 0.89 | -0.10 | 0.04 | -0.03 | 1.24 | 1.21 | 1.22 | 0.00 | 0.01 | -0.03 | 1.092 | 0.560 | 87.99 | 6.9 |
| 16.0 | 1.17 | 1.16 | 1.12 | -0.09 | 0.02 | -0.06 | 1.19 | 1.21 | 1.18 | 0.02 | 0.02 | 0.00 | 1.185 | 0.503 | 81.57 | 5.8 |
| 16.5 | 1.69 | 1.51 | 1.44 | -0.18 | 0.02 | -0.07 | 1.37 | 1.32 | 1.25 | -0.09 | 0.02 | -0.06 | 1.336 | 0.491 | 82.15 | 6.3 |
| 17.0 | 1.82 | 1.74 | 1.69 | -0.08 | 0.04 | -0.03 | 1.96 | 1.67 | 1.65 | -0.19 | -0.03 | -0.16 | 1.456 | 0.604 | 104.10 | 8.9 |
| 17.5 | 1.30 | 1.55 | 1.56 | 0.13 | 0.06 | -0.01 | 2.52 | 2.22 | 2.15 | -0.30 | -0.09 | -0.13 | 1.449 | 0.792 | 140.56 | 12.6 |
| 18.0 | 1.05 | 1.44 | 1.49 | 0.22 | 0.01 | 0.17 | 2.41 | 2.27 | 2.34 | -0.14 | 0.00 | -0.17 | 1.418 | 0.825 | 150.49 | 13.3 |
| 18.5 | 1.15 | 1.44 | 1.35 | 0.18 | 0.14 | 0.35 | 2.59 | 2.66 | 2.73 | 0.04 | -0.07 | 0.03 | 1.463 | 0.910 | 170.55 | 15.3 |
| 19.0 | 0.57 | 0.95 | 0.64 | 0.16 | 0.13 | -0.02 | 2.92 | 3.26 | 3.23 | 0.07 | 0.17 | 0.19 | 1.403 | 1.118 | 215.22 | 20.2 |

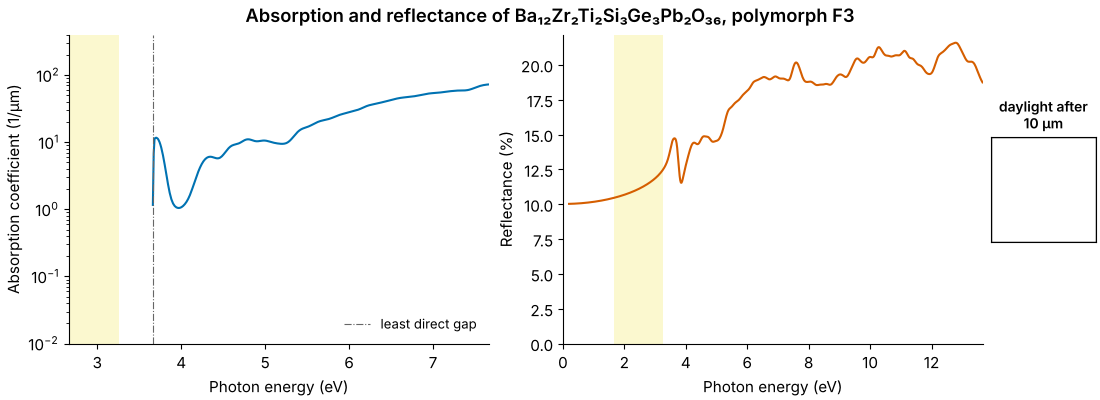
The absorption coefficient of the mean permittivity (left), and the reflectance face on as a mean over polarisations, smoothed by 0.05 eV (middle), moved up by 0.83 eV to HSE06's gap. Yellow marks the visible range. The square is the colour of daylight after 10 µm of the crystal, with no loss to reflection.

Daylight that has passed 10 µm of the crystal has the CIELAB coordinates L* 100, a* 0, b* 0, which is colourless. With no shift it has L* 100, a* -8, b* 16, which is pale yellow-green. Daylight and the eye are the CIE's standards, D65 and the observer of 1931. Excitons, which are left out, absorb below the gap, and so could colour it.

These are the most prominent peaks of the mean ε₂ between bands below 14 eV, after smoothing by 0.1 eV. The shares are those of the transitions within 0.25 eV of each, by the shells on which they start and end.

| Energy (eV) | ε₂ | Largest shares |
| --- | --- | --- |
| 9.56 | 3.99 | O p → Ba d 36% and O p → O p 20% |

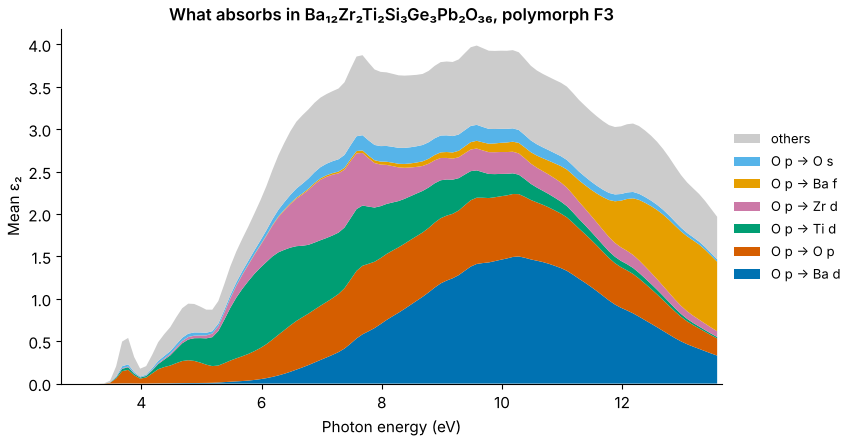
The mean ε₂, moved up by 0.83 eV to HSE06's gap, smoothed by 0.1 eV and split by the shells on which its transitions start and end. The shares are those at the coarser mesh's points, by the states' weights in the atoms' spheres.

#### Energy loss and films

A fast electron loses energy in proportion to −Im(1/ε), which peaks at a plasmon, where ε₁ passes through zero. A peak at which ε₁ stays far from zero comes from transitions between bands, and the main plasmon can lie above the range shown. Local fields, which are left out, move such peaks, and transitions above 30 eV count here only by their static part.

A free-standing film of thickness d passes the share |(1 − r²) e^(iδ) / (1 − r² e^(2iδ))|² of the light, with r = (√ε − 1)/(√ε + 1) and δ = 2π √ε d/λ. The table gives it in %, for the mean permittivity.

| Wavelength (nm) | 50 nm | 200 nm | 1000 nm |
| --- | --- | --- | --- |
| 193 | 9.3 | 0.0 | 0.0 |
| 248 | 50.8 | 8.6 | 0.0 |
| 355 | 60.4 | 57.3 | 62.6 |
| 405 | 61.8 | 99.3 | 86.5 |
| 486 | 65.5 | 69.0 | 77.5 |
| 589 | 71.0 | 70.5 | 74.9 |
| 656 | 74.3 | 84.7 | 100.0 |
| 1064 | 87.0 | 77.7 | 71.1 |
| 1550 | 93.2 | 66.6 | 66.6 |
| 2500 | 97.2 | 74.7 | 67.2 |

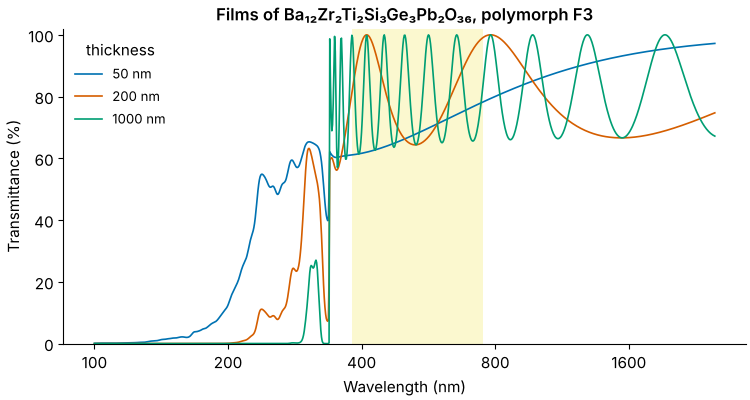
The transmittance of free-standing films of fine grains, with their interference fringes, moved up by 0.83 eV to HSE06's gap. Yellow marks the visible range.

#### Refractive index

Under the gap the principal indices are the roots of the tensor's eigenvalues, and the birefringence is the greatest less the least. The lattice's part, which lowers the index in the infrared, is left out.

| Wavelength (nm) | Least | Middle | Greatest | Mean | Birefringence |
| --- | --- | --- | --- | --- | --- |
| 355 | 2.049 | 2.087 | 2.421 | 2.186 | 0.372 |
| 405 | 2.002 | 2.035 | 2.137 | 2.058 | 0.134 |
| 486 | 1.966 | 1.995 | 2.056 | 2.005 | 0.090 |
| 589 | 1.942 | 1.969 | 2.017 | 1.976 | 0.075 |
| 656 | 1.933 | 1.960 | 2.003 | 1.965 | 0.070 |
| 1064 | 1.912 | 1.936 | 1.972 | 1.940 | 0.060 |
| 1550 | 1.905 | 1.929 | 1.963 | 1.933 | 0.058 |
| 2500 | 1.902 | 1.926 | 1.958 | 1.929 | 0.057 |
| 5000 | 1.900 | 1.924 | 1.956 | 1.927 | 0.056 |

The Abbe number is (n₅₈₉ − 1)/(n₄₈₆ − n₆₅₆) = 0.9762/0.03987 = 24. Infrared phonons and excitons, which are missing, would both lower it.

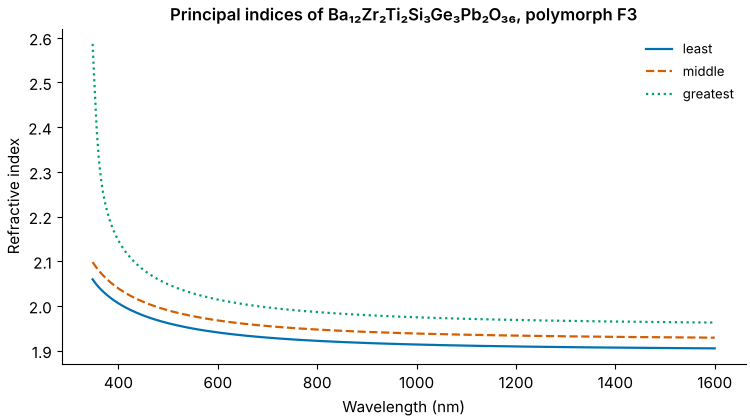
The three principal refractive indices where the crystal doesn't absorb by direct transitions, moved up by 0.83 eV to HSE06's gap. The lattice's part is left out.

Up to 2.75 eV the mean permittivity fits Sellmeier's form n² = 2.5622 + 1.1489 λ²/(λ² − 0.05045), with λ in µm, and misses by 4.4e-04 as a root mean square. From it come the group index, n − λ dn/dλ, and the dispersion of the group velocity, λ³/(2πc²) d²n/dλ². The lattice's part, which turns the dispersion negative in the infrared, is left out.

| Wavelength (nm) | Index | Group index | Dispersion (fs²/mm) |
| --- | --- | --- | --- |
| 486 | 2.006 | 2.204 | 679 |
| 589 | 1.977 | 2.092 | 437 |
| 656 | 1.966 | 2.054 | 356 |
| 1064 | 1.940 | 1.969 | 173 |
| 1550 | 1.933 | 1.946 | 110 |
| 2500 | 1.929 | 1.934 | 66 |

#### Excitons

The gap is indirect, so this is the exciton between the two band edges, and not the one that light makes directly. The band structure's run gave the edges' curvatures along x, y and z, as inverse masses in units of the free electron's: 0.210, 0.373, 0.157 for holes and 0.073, 0.094, -0.063 for electrons. Their means are 0.247 and 0.035, so the reduced mass is μ = 1/(0.247 + 0.035) = 3.555. With the electronic permittivity ε = 3.71, the hydrogen model binds an exciton by 13.606 eV × μ/ε² = 3512 meV, at a radius of 0.529 Å × ε/μ = 0.6 Å. That radius is under 8 Å, the least at which the model is trusted here, so the number only says that the exciton is tightly bound.

#### As a solar absorber

A film of thickness d with a mirror behind it absorbs the share 1 − exp(−2αd) of each energy in the standard spectrum AM1.5G (ASTM G173, 1000 W/m²), which gives its short-circuit current J. Its dark current is taken as the emission of a perfect absorber with its gap of 3.6491 eV, without spin–orbit coupling, at 300 K: J₀ = 2πq (kT)³ (x² + 2x + 2) exp(−x)/(h³c²) = 2.76e-55 mA/cm², with q the electron's charge and x the gap over kT. So a weak edge lowers the current, and isn't allowed to raise the open-circuit voltage, V = kT ln(J/J₀ + 1)/q. The efficiency is the greatest power on the diode's curve, J × V × the fill factor, over the sunlight's. All the sunlight above the gap would give 0.2 mA/cm² and 0.7%, which is Shockley and Queisser's limit. Defects, reflection and transport are left out.

| Thickness (nm) | J (mA/cm²) | Share of the light above the gap (%) | V (V) | Fill factor | Efficiency (%) |
| --- | --- | --- | --- | --- | --- |
| 50 | 0.10 | 41 | 3.187 | 0.953 | 0.3 |
| 100 | 0.14 | 59 | 3.197 | 0.953 | 0.4 |
| 200 | 0.17 | 74 | 3.203 | 0.953 | 0.5 |
| 500 | 0.20 | 87 | 3.207 | 0.953 | 0.6 |
| 1000 | 0.22 | 92 | 3.208 | 0.953 | 0.7 |
| 2000 | 0.22 | 93 | 3.209 | 0.953 | 0.7 |
| 5000 | 0.22 | 93 | 3.209 | 0.953 | 0.7 |

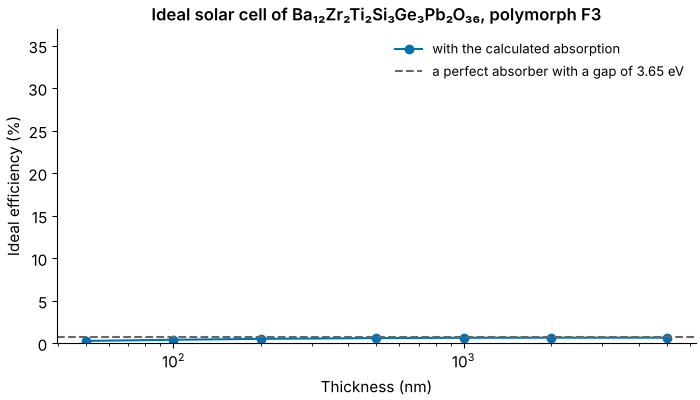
An ideal solar cell's efficiency against the film's thickness, with two passes of the light and a perfect absorber's dark current.

#### Error bars

Each value was found again from the coarser mesh's spectrum, and with the gap raised by its own error bar. Its error bar is the root of the sum of the two changes' squares. That covers the sampling of the Brillouin zone alone. The last column has each value with r²SCAN+rVV10's own gap, and so shows how much it hangs on the functional. Neither covers excitons, local fields or the lattice's motion.

|  | Finer mesh | Coarser mesh | Gap raised by its error bar | ± | With no shift |
| --- | --- | --- | --- | --- | --- |
| Mean electronic permittivity after the shift | 3.711 | 3.718 | 3.707 | 0.008 | 3.986 |
| Least principal permittivity | 3.609 | 3.613 | 3.606 | 0.005 | 3.861 |
| Greatest principal permittivity | 3.824 | 3.827 | 3.820 | 0.005 | 4.131 |
| Mean index at 589 nm | 1.9762 | 1.9782 | 1.9750 | 0.0023 | 2.0796 |
| Birefringence at 589 nm without local fields | 0.0746 | 0.0738 | 0.0742 | 0.0008 | 0.1204 |
| Abbe number | 24.5 | 24.5 | 24.6 | 0.2 | 10.9 |
| Energy at which absorption first reaches 1 per µm (eV) | 3.662 | 3.662 | 3.674 | 0.012 | 2.832 |
| Absorption 0.5 eV above the least direct gap (1/µm) | 2.62 | 2.66 | 2.62 | 0.05 | 2.07 |
| Absorption 1 eV above the least direct gap (1/µm) | 9.38 | 10.01 | 9.40 | 0.63 | 7.62 |
| Ideal solar efficiency of a 500 nm film (%) | 0.62 | 0.63 | 0.59 | 0.03 | 5.70 |
| Ideal solar efficiency of a 2 µm film (%) | 0.67 | 0.67 | 0.63 | 0.04 | 6.58 |
| Solar limit of a perfect absorber with the same gap (%) | 0.72 | 0.72 | 0.68 | 0.04 | 6.84 |
| Reflectance at 589 nm (%) | 10.76 | 10.79 | 10.74 | 0.03 | 12.29 |

The error bar of HSE06's gaps is the 0.0121 eV between its two meshes, and covers the mesh alone.

#### Limits

The shift rests on HSE06. Another hybrid can give another gap, which the error bars don't cover.

The exciton's radius is too small for the hydrogen model, so its binding is only a rough size.

Local fields differ between the axes, so they can change the birefringence by far more than its error bar here. A self-consistent response to a field includes them, and this spectrum doesn't.

Gaussians at a few k-points give the absorption just above the edge as separate bumps, and what they spill under the least direct gap is cut from ε₂ but kept in ε₁. So the onset and any thin film's efficiency are rough.



Further known sources of error: the limited number of empty bands.

## Carrier masses of Ba12Zr2Ti2Si3Ge3Pb2O36 (F3)

The bands are VASP's, in r²SCAN, with a Hubbard U where the polymorph has one.

The values are those of one ordering, F3-1, which stands for 89% of the polymorph at 300 K. The other orderings are left out, and so is the scattering by disorder.

### The bands

The cell, in Å, is the one relaxed in r²SCAN+rVV10, with 60 atoms. Tensors below are in its Cartesian frame, directions in square brackets are the nearest short multiples of its vectors, within 8°, and k-points are fractions of its reciprocal vectors.

```
   10.1529     0.0025     0.0061
    2.1391    10.1341    -0.0062
    5.0070     3.0110     8.5641
```

The density was found in r²SCAN without spin–orbit coupling, in VASP, with plane waves to 500 eV on a 3×3×3 mesh. rVV10, which serves the forces, is left out.

VASP printed these iterations, with the energy, its change and the residuals:

```
       N       E                     dE             d eps       ncg     rms          rms(c)
DAV:   1    -0.981500693805E+03   -0.98150E+03   -0.17622E+01 13880   0.180E+01    0.632E+00
DAV:   2    -0.981016087183E+03    0.48461E+00   -0.21513E+00 14864   0.108E+01    0.356E+00
DAV:   3    -0.980942345515E+03    0.73742E-01   -0.36264E-01 14768   0.425E+00    0.222E+00
DAV:   4    -0.980933833698E+03    0.85118E-02   -0.13809E-01 14624   0.144E+00    0.743E-01
DAV:   5    -0.980932717079E+03    0.11166E-02   -0.33502E-02 15328   0.873E-01    0.249E-01
DAV:   6    -0.980932579938E+03    0.13714E-03   -0.26101E-03 13456   0.279E-01    0.125E-01
DAV:   7    -0.980932568241E+03    0.11697E-04   -0.28682E-04  7024   0.117E-01    0.588E-02
DAV:   8    -0.980932617700E+03   -0.49459E-04   -0.30466E-04  7000   0.978E-02    0.143E-02
DAV:   9    -0.980932627385E+03   -0.96845E-05   -0.12377E-04  6496   0.102E-01    0.871E-03
DAV:  10    -0.980932628652E+03   -0.12673E-05   -0.63992E-05  6496   0.631E-02
   1 F= -.98093263E+03 E0= -.98093263E+03  d E =-.123850E-12
```

Transport needs the bands' slopes within a few kT of each edge, which a uniform mesh smooths over where a valley is narrow. So the levels were found on a 6×4×6 mesh. No band bends sharply enough near an edge to need a finer spacing there. The mesh has 76 distinct k-points. 22 valence and 5 conduction bands come within 1.2 eV of the edges, and BoltzTraP2 fitted each by a Fourier series that reaches 98 Å in real space. The density, the levels and the fit took 11990 s on 16 CPUs (AMD EPYC).

These are the levels in eV that VASP returned at those k-points, beginning with the nearest to either edge. V1 is the highest valence level and C1 the lowest conduction level.

| k | V3 | V2 | V1 | C1 | C2 | C3 |
| --- | --- | --- | --- | --- | --- | --- |
| (0, 0.5, 0.5) | 4.2555 | 4.2913 | 4.4961 | 7.3350 | 7.8567 | 8.0793 |
| (0.167, 0.25, 0) | 4.2112 | 4.2793 | 4.4403 | 7.3094 | 7.8837 | 8.1273 |
| (0.167, 0.5, 0.5) | 4.2364 | 4.3011 | 4.4931 | 7.3287 | 7.8629 | 8.0827 |
| (0.5, 0.5, 0.5) | 4.1935 | 4.3174 | 4.4774 | 7.3113 | 7.8790 | 8.0917 |
| (0, 0, 0.167) | 4.2350 | 4.2724 | 4.4397 | 7.3120 | 7.8686 | 8.1362 |
| (0.333, 0.25, 0) | 4.1815 | 4.2817 | 4.4359 | 7.3120 | 7.8973 | 8.1184 |
| (0.167, 0.25, −0.167) | 4.1781 | 4.2915 | 4.4563 | 7.3129 | 7.9023 | 8.1209 |
| (0.333, 0.25, 0.167) | 4.1998 | 4.2892 | 4.4302 | 7.3131 | 7.8796 | 8.1187 |
| (0.167, 0, −0.167) | 4.2223 | 4.2770 | 4.4425 | 7.3133 | 7.8730 | 8.1292 |
| (0, 0, 0) | 4.2345 | 4.2919 | 4.4278 | 7.3139 | 7.8575 | 8.1324 |
| (0.333, 0.5, 0.333) | 4.2032 | 4.3078 | 4.4709 | 7.3141 | 7.8829 | 8.1016 |
| (0.167, 0.25, 0.167) | 4.2199 | 4.2980 | 4.4309 | 7.3142 | 7.8677 | 8.1261 |
| (0, 0.25, −0.167) | 4.2034 | 4.2858 | 4.4673 | 7.3151 | 7.8935 | 8.1297 |
| (0.167, 0, 0) | 4.2336 | 4.2866 | 4.4325 | 7.3152 | 7.8624 | 8.1283 |
| (0.5, 0.5, 0.333) | 4.2004 | 4.2948 | 4.4666 | 7.3164 | 7.8901 | 8.0957 |
| (0.333, 0.25, 0.333) | 4.1979 | 4.2992 | 4.4429 | 7.3166 | 7.8823 | 8.1153 |
| (0.333, 0.5, 0.5) | 4.2073 | 4.3127 | 4.4838 | 7.3169 | 7.8740 | 8.0889 |
| (0, 0, 0.333) | 4.1865 | 4.2843 | 4.4474 | 7.3173 | 7.8916 | 8.1398 |
| (0, 0.25, 0) | 4.2233 | 4.2883 | 4.4440 | 7.3180 | 7.8767 | 8.1318 |
| (0.333, 0, 0) | 4.2241 | 4.2810 | 4.4415 | 7.3181 | 7.8741 | 8.1196 |
| (0.167, 0.25, 0.333) | 4.2314 | 4.2865 | 4.4487 | 7.3185 | 7.8700 | 8.1168 |
| (0.333, 0.5, 0.167) | 4.1926 | 4.2834 | 4.4461 | 7.3186 | 7.9036 | 8.1166 |
| (0.167, 0, 0.167) | 4.2230 | 4.2831 | 4.4383 | 7.3192 | 7.8761 | 8.1348 |
| (0, 0.5, 0.333) | 4.2339 | 4.3082 | 4.4848 | 7.3306 | 7.8667 | 8.0928 |
| (0.167, 0.5, 0.167) | 4.2161 | 4.2915 | 4.4600 | 7.3194 | 7.8903 | 8.1229 |
| (0.5, 0.25, 0.167) | 4.1973 | 4.2810 | 4.4368 | 7.3194 | 7.8854 | 8.1113 |
| (0.167, −0.25, 0.333) | 4.1957 | 4.2962 | 4.4846 | 7.3241 | 7.9001 | 8.1244 |
| (0.5, 0, 0) | 4.2164 | 4.2816 | 4.4459 | 7.3196 | 7.8806 | 8.1151 |
| (0.167, 0, 0.333) | 4.1975 | 4.2717 | 4.4522 | 7.3206 | 7.9000 | 8.1431 |
| (0.5, 0.25, 0.333) | 4.1811 | 4.3039 | 4.4462 | 7.3206 | 7.8871 | 8.1103 |
| (0.333, 0.25, −0.167) | 4.1552 | 4.2941 | 4.4441 | 7.3207 | 7.9176 | 8.1128 |
| (0.333, 0, −0.167) | 4.2020 | 4.2864 | 4.4449 | 7.3210 | 7.8865 | 8.1204 |
| (0.167, 0.5, 0.333) | 4.2173 | 4.3141 | 4.4821 | 7.3214 | 7.8718 | 8.1004 |
| (0, 0.25, 0.167) | 4.2367 | 4.3005 | 4.4357 | 7.3217 | 7.8601 | 8.1257 |
| (0.5, 0.25, 0) | 4.1890 | 4.2873 | 4.4315 | 7.3218 | 7.9046 | 8.1135 |
| (0, 0.5, 0) | 4.2223 | 4.2857 | 4.4553 | 7.3220 | 7.8935 | 8.1349 |
| (0.167, 0.5, 0) | 4.2060 | 4.2896 | 4.4453 | 7.3220 | 7.9009 | 8.1302 |
| (0, 0.25, −0.333) | 4.1913 | 4.2998 | 4.4788 | 7.3225 | 7.8958 | 8.1177 |
| (0.333, 0.25, 0.5) | 4.2090 | 4.2734 | 4.4632 | 7.3227 | 7.9020 | 8.1101 |
| (0.5, 0.25, 0.5) | 4.1876 | 4.2918 | 4.4653 | 7.3228 | 7.9057 | 8.1130 |
| (0.5, 0.5, 0.167) | 4.1786 | 4.2800 | 4.4379 | 7.3228 | 7.9131 | 8.1071 |
| (0.333, 0.5, 0) | 4.1710 | 4.2930 | 4.4265 | 7.3230 | 7.9166 | 8.1202 |
| (0.167, 0, −0.333) | 4.1743 | 4.2920 | 4.4448 | 7.3233 | 7.8979 | 8.1325 |
| (0, 0.5, 0.167) | 4.2203 | 4.3026 | 4.4642 | 7.3241 | 7.8851 | 8.1200 |
| (0.167, 0.25, −0.333) | 4.1887 | 4.2918 | 4.4652 | 7.3241 | 7.9056 | 8.1092 |
| (0.5, 0.5, 0) | 4.1432 | 4.2920 | 4.4185 | 7.3241 | 7.9250 | 8.1152 |
| (0, 0, 0.5) | 4.1627 | 4.2933 | 4.4456 | 7.3244 | 7.9034 | 8.1394 |
| (0.167, −0.25, 0.5) | 4.2002 | 4.3044 | 4.4794 | 7.3301 | 7.8845 | 8.1107 |
| (0.167, −0.25, 0.167) | 4.2081 | 4.2824 | 4.4667 | 7.3249 | 7.8986 | 8.1309 |
| (0.333, 0.5, −0.333) | 4.2309 | 4.2774 | 4.4712 | 7.3249 | 7.8865 | 8.0881 |
| (0.167, 0.25, 0.5) | 4.2306 | 4.2693 | 4.4650 | 7.3251 | 7.8893 | 8.1069 |
| (0, 0.25, 0.333) | 4.2598 | 4.2711 | 4.4539 | 7.3254 | 7.8611 | 8.1127 |
| (0.167, 0.5, −0.333) | 4.2538 | 4.2795 | 4.4781 | 7.3317 | 7.8743 | 8.0865 |
| (0.333, 0, 0.167) | 4.2013 | 4.2927 | 4.4373 | 7.3260 | 7.8887 | 8.1259 |
| (0.333, −0.25, 0.5) | 4.1892 | 4.3049 | 4.4739 | 7.3260 | 7.8977 | 8.1136 |
| (0.333, 0.5, −0.167) | 4.2091 | 4.2833 | 4.4397 | 7.3264 | 7.9083 | 8.1041 |
| (0.333, −0.25, −0.167) | 4.2351 | 4.2727 | 4.4401 | 7.3264 | 7.8779 | 8.1109 |
| (0.5, 0, 0.167) | 4.1932 | 4.2924 | 4.4412 | 7.3264 | 7.8948 | 8.1186 |
| (0.167, 0, 0.5) | 4.1628 | 4.2897 | 4.4488 | 7.3268 | 7.9111 | 8.1398 |
| (0.167, 0.5, −0.167) | 4.2171 | 4.3010 | 4.4519 | 7.3269 | 7.8937 | 8.1108 |
| (0.333, −0.25, 0.333) | 4.1942 | 4.2840 | 4.4764 | 7.3271 | 7.9130 | 8.1227 |
| (0.167, −0.25, −0.167) | 4.2499 | 4.2860 | 4.4380 | 7.3277 | 7.8647 | 8.1180 |
| (0.333, 0.25, −0.333) | 4.1835 | 4.2815 | 4.4587 | 7.3278 | 7.9196 | 8.1078 |
| (0.333, −0.25, −0.333) | 4.2004 | 4.2972 | 4.4574 | 7.3278 | 7.8791 | 8.1068 |
| (0.167, −0.25, 0) | 4.2194 | 4.2976 | 4.4394 | 7.3280 | 7.8824 | 8.1275 |
| (0.333, −0.25, 0) | 4.2100 | 4.2948 | 4.4310 | 7.3291 | 7.8967 | 8.1180 |
| (0.333, 0, 0.333) | 4.1894 | 4.2702 | 4.4499 | 7.3292 | 7.9140 | 8.1382 |
| (0.5, 0.25, −0.333) | 4.1824 | 4.2775 | 4.4638 | 7.3293 | 7.9228 | 8.1146 |
| (0, 0.25, 0.5) | 4.2180 | 4.2908 | 4.4725 | 7.3294 | 7.8799 | 8.1070 |
| (0.5, 0.25, −0.167) | 4.1585 | 4.2935 | 4.4408 | 7.3296 | 7.9235 | 8.1138 |
| (0.167, −0.25, −0.333) | 4.2361 | 4.2841 | 4.4598 | 7.3306 | 7.8654 | 8.1078 |
| (0.333, 0, −0.333) | 4.1661 | 4.2944 | 4.4438 | 7.3311 | 7.9134 | 8.1281 |
| (0.333, 0, 0.5) | 4.1653 | 4.2759 | 4.4522 | 7.3315 | 7.9262 | 8.1398 |
| (0.333, −0.25, 0.167) | 4.1851 | 4.2881 | 4.4525 | 7.3315 | 7.9131 | 8.1231 |
| (0.5, 0, 0.333) | 4.1652 | 4.2861 | 4.4440 | 7.3336 | 7.9212 | 8.1305 |
| (0.5, 0, 0.5) | 4.1651 | 4.2639 | 4.4525 | 7.3338 | 7.9332 | 8.1392 |

BoltzTraP2 returned 4.4961 eV for the valence band's top and 7.3079 eV for the conduction band's bottom. Their difference is a gap of 2.812 eV, against 2.819 eV in the run that relaxed the cell, which had rVV10 and other settings. A semilocal gap is too narrow, and a hybrid functional widens it by mixing in exact exchange. In separate runs in our DFT code, the dielectric-dependent hybrid of r²SCAN made this state's gap 1.804 eV wider than r²SCAN did, so for transport the two sides were moved that much further apart. That matters only for carriers that heat excites across it, and leaves the masses as they are.

A series can swing between its points, so 40 further k-points beside the edges were calculated and kept out of the fit:

| k | V1 calculated | V1 fitted | C1 calculated | C1 fitted |
| --- | --- | --- | --- | --- |
| (−0.007, 0.007, 0.155) | 4.4379 | 4.4380 | 7.3120 | 7.3121 |
| (0.019, −0.039, 0.158) | 4.4433 | 4.4428 | 7.3121 | 7.3122 |
| (−0.047, −0.024, 0.199) | 4.4449 | 4.4446 | 7.3110 | 7.3112 |
| (0.038, −0.102, 0.226) | 4.4579 | 4.4571 | 7.3137 | 7.3138 |
| (−0.007, −0.493, 0.322) | 4.4838 | 4.4837 | 7.3302 | 7.3302 |
| (0.019, 0.461, 0.325) | 4.4801 | 4.4803 | 7.3296 | 7.3296 |
| (−0.047, 0.476, 0.365) | 4.4859 | 4.4859 | 7.3333 | 7.3333 |
| (0.038, 0.398, 0.392) | 4.4808 | 4.4807 | 7.3305 | 7.3304 |
| (−0.007, −0.493, 0.488) | 4.4961 | 4.4960 | 7.3350 | 7.3350 |
| (0.019, 0.461, 0.491) | 4.4950 | 4.4948 | 7.3346 | 7.3346 |
| (−0.047, 0.476, −0.468) | 4.4962 | 4.4960 | 7.3339 | 7.3338 |
| (0.038, 0.398, −0.441) | 4.4912 | 4.4906 | 7.3328 | 7.3328 |
| (0.159, 0.257, −0.012) | 4.4421 | 4.4421 | 7.3095 | 7.3096 |
| (0.185, 0.211, −0.009) | 4.4397 | 4.4390 | 7.3084 | 7.3085 |
| (0.12, 0.226, 0.032) | 4.4367 | 4.4363 | 7.3114 | 7.3115 |
| (0.205, 0.148, 0.059) | 4.4313 | 4.4304 | 7.3112 | 7.3112 |
| (0.159, 0.257, −0.178) | 4.4580 | 4.4580 | 7.3137 | 7.3138 |
| (0.185, 0.211, −0.175) | 4.4542 | 4.4538 | 7.3126 | 7.3126 |
| (0.12, 0.226, −0.135) | 4.4559 | 4.4557 | 7.3101 | 7.3102 |
| (0.205, 0.148, −0.108) | 4.4471 | 4.4459 | 7.3089 | 7.3091 |
| (0.159, −0.493, 0.488) | 4.4938 | 4.4937 | 7.3288 | 7.3288 |
| (0.185, 0.461, 0.491) | 4.4897 | 4.4897 | 7.3265 | 7.3265 |
| (0.12, 0.476, −0.468) | 4.4929 | 4.4928 | 7.3322 | 7.3321 |
| (0.205, 0.398, −0.441) | 4.4829 | 4.4824 | 7.3272 | 7.3272 |
| (0.159, −0.243, 0.322) | 4.4835 | 4.4835 | 7.3237 | 7.3237 |
| (0.185, −0.289, 0.325) | 4.4869 | 4.4867 | 7.3239 | 7.3240 |
| (0.12, −0.274, 0.365) | 4.4876 | 4.4873 | 7.3251 | 7.3252 |
| (0.205, −0.352, 0.392) | 4.4920 | 4.4910 | 7.3241 | 7.3243 |
| (0.326, 0.257, −0.012) | 4.4363 | 4.4364 | 7.3121 | 7.3121 |
| (0.352, 0.211, −0.009) | 4.4378 | 4.4373 | 7.3128 | 7.3128 |
| (0.286, 0.226, 0.032) | 4.4355 | 4.4349 | 7.3099 | 7.3099 |
| (0.371, 0.148, 0.059) | 4.4374 | 4.4366 | 7.3144 | 7.3144 |
| (0.326, −0.493, 0.488) | 4.4844 | 4.4843 | 7.3169 | 7.3169 |
| (0.352, 0.461, 0.491) | 4.4806 | 4.4806 | 7.3154 | 7.3154 |
| (0.286, 0.476, −0.468) | 4.4855 | 4.4854 | 7.3216 | 7.3215 |
| (0.371, 0.398, −0.441) | 4.4772 | 4.4765 | 7.3191 | 7.3191 |
| (0.493, −0.493, 0.488) | 4.4774 | 4.4774 | 7.3113 | 7.3114 |
| (−0.481, 0.461, 0.491) | 4.4771 | 4.4770 | 7.3118 | 7.3118 |
| (0.453, 0.476, −0.468) | 4.4779 | 4.4776 | 7.3127 | 7.3127 |
| (−0.462, 0.398, −0.441) | 4.4776 | 4.4766 | 7.3152 | 7.3153 |

Over all the bands, weighted by how near each level is to its edge, the root mean square miss is 0.6 meV. The series overshoots the calculated edges by 1 meV at most.

### Valleys and band edges

A valley is a minimum of a band's distance from the gap. Minima with a barrier of under 15 meV between them count as one valley, which is placed at a point of symmetry if it holds one, and its depth is that of its lowest point. These lie within 0.3 eV of their edge. Copies are those that symmetry makes, less any that are joined in that way, and more copies or bands hold more carriers at the same energy.

| Carriers | k | Depth (eV) | Copies | Bands |
| --- | --- | --- | --- | --- |
| holes | (0, 0.5, 0.5) | 0.000 | 1 | 1 |
| holes | (0.5, 0.5, 0.5) | 0.178 | 1 | 1 |
| electrons | (0.5, 0.5, 0.5) | 0.000 | 1 | 1 |

The highest valence band is 0.08 eV wide among the calculated points, and the lowest conduction band 0.03 eV.

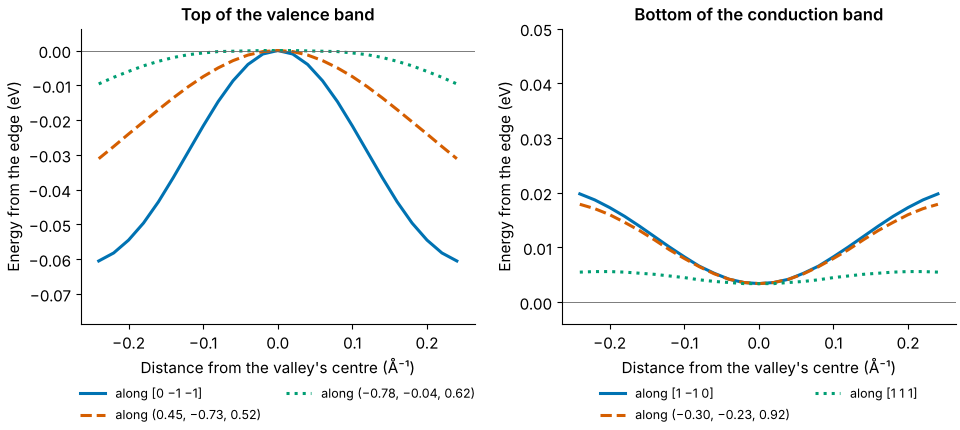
The interpolated bands of Ba12Zr2Ti2Si3Ge3Pb2O36 (F3) near each edge, in r²SCAN, along the three principal axes of that side's conductivity. Thick lines are the band at the edge, and thin ones any of the next three that come into view. The two panels have their own scales.

The band at the holes' edge, in eV from that edge, through k = (0, 0.5, 0.5):

| Distance (Å⁻¹) | Along [0 −1 −1] | Along (0.45, −0.73, 0.52) | Along (−0.78, −0.04, 0.62) |
| --- | --- | --- | --- |
| −0.24 | −0.0605 | −0.0311 | −0.0096 |
| −0.22 | −0.0582 | −0.0276 | −0.0077 |
| −0.20 | −0.0545 | −0.0240 | −0.0060 |
| −0.18 | −0.0496 | −0.0205 | −0.0044 |
| −0.16 | −0.0435 | −0.0170 | −0.0031 |
| −0.14 | −0.0365 | −0.0136 | −0.0020 |
| −0.12 | −0.0291 | −0.0104 | −0.0012 |
| −0.10 | −0.0217 | −0.0075 | −0.0007 |
| −0.08 | −0.0147 | −0.0050 | −0.0003 |
| −0.06 | −0.0087 | −0.0029 | −0.0002 |
| −0.04 | −0.0040 | −0.0013 | −0.0001 |
| −0.02 | −0.0010 | −0.0003 | 0.0000 |
| 0.00 | 0.0000 | 0.0000 | 0.0000 |
| 0.02 | −0.0010 | −0.0003 | 0.0000 |
| 0.04 | −0.0040 | −0.0013 | −0.0001 |
| 0.06 | −0.0087 | −0.0029 | −0.0002 |
| 0.08 | −0.0147 | −0.0050 | −0.0003 |
| 0.10 | −0.0217 | −0.0075 | −0.0007 |
| 0.12 | −0.0291 | −0.0104 | −0.0012 |
| 0.14 | −0.0365 | −0.0136 | −0.0020 |
| 0.16 | −0.0435 | −0.0170 | −0.0031 |
| 0.18 | −0.0496 | −0.0205 | −0.0044 |
| 0.20 | −0.0545 | −0.0240 | −0.0060 |
| 0.22 | −0.0582 | −0.0276 | −0.0077 |
| 0.24 | −0.0605 | −0.0311 | −0.0096 |

Its rise is its mean move away from the gap at ±0.04 Å⁻¹, and a parabola has m/mₑ = 3.81 eV Å² × k² over that rise. These masses are the fitted series' at this one point, and the next section's average over all the warm carriers.

| Along | Rise (meV) | Mass (mₑ) |
| --- | --- | --- |
| [0 −1 −1] | 4.00 | 1.5 |
| (0.45, −0.73, 0.52) | 1.30 | 4.7 |
| (−0.78, −0.04, 0.62) | 0.10 | flat |

The band at the electrons' edge, in eV from that edge, through k = (0.5, 0.5, 0.5):

| Distance (Å⁻¹) | Along [1 −1 0] | Along (−0.30, −0.23, 0.92) | Along [1 1 1] |
| --- | --- | --- | --- |
| −0.24 | 0.0198 | 0.0179 | 0.0055 |
| −0.22 | 0.0187 | 0.0171 | 0.0056 |
| −0.20 | 0.0173 | 0.0160 | 0.0056 |
| −0.18 | 0.0157 | 0.0146 | 0.0055 |
| −0.16 | 0.0139 | 0.0131 | 0.0053 |
| −0.14 | 0.0120 | 0.0114 | 0.0051 |
| −0.12 | 0.0101 | 0.0096 | 0.0048 |
| −0.10 | 0.0083 | 0.0080 | 0.0045 |
| −0.08 | 0.0066 | 0.0065 | 0.0041 |
| −0.06 | 0.0053 | 0.0052 | 0.0038 |
| −0.04 | 0.0042 | 0.0042 | 0.0036 |
| −0.02 | 0.0036 | 0.0036 | 0.0034 |
| 0.00 | 0.0034 | 0.0034 | 0.0034 |
| 0.02 | 0.0036 | 0.0036 | 0.0034 |
| 0.04 | 0.0042 | 0.0042 | 0.0036 |
| 0.06 | 0.0053 | 0.0052 | 0.0038 |
| 0.08 | 0.0066 | 0.0065 | 0.0041 |
| 0.10 | 0.0083 | 0.0080 | 0.0045 |
| 0.12 | 0.0101 | 0.0096 | 0.0048 |
| 0.14 | 0.0120 | 0.0114 | 0.0051 |
| 0.16 | 0.0139 | 0.0131 | 0.0053 |
| 0.18 | 0.0157 | 0.0146 | 0.0055 |
| 0.20 | 0.0173 | 0.0160 | 0.0056 |
| 0.22 | 0.0187 | 0.0171 | 0.0056 |
| 0.24 | 0.0198 | 0.0179 | 0.0055 |

Its rises and masses are found in the same way.

| Along | Rise (meV) | Mass (mₑ) |
| --- | --- | --- |
| [1 −1 0] | 0.80 | 7.6 |
| (−0.30, −0.23, 0.92) | 0.80 | 7.6 |
| [1 1 1] | 0.20 | flat |

### Effective masses

The mass that counts for conduction averages over every valley and band that the carriers occupy. With one time τ between collisions, σ = ne²τ/m, so the calculated σ/τ and n give the tensor 1/m without any knowledge of τ.

For holes at 300 K, BoltzTraP2 returned these densities and conductivities, with σ/τ in 10¹⁶ S/(m s):

| Fermi level into the band (eV) | Holes per cm³ | xx | xy | xz | yy | yz | zz |
| --- | --- | --- | --- | --- | --- | --- | --- |
| −0.280 | 1.07×10¹⁶ | 0.0016 | 0.0011 | 0.0014 | 0.0032 | 0.0016 | 0.0024 |
| −0.260 | 2.31×10¹⁶ | 0.0035 | 0.0024 | 0.0030 | 0.0069 | 0.0034 | 0.0052 |
| −0.240 | 5.02×10¹⁶ | 0.0075 | 0.0053 | 0.0064 | 0.0149 | 0.0074 | 0.0112 |
| −0.220 | 1.09×10¹⁷ | 0.0164 | 0.0114 | 0.0139 | 0.0323 | 0.0160 | 0.0242 |
| −0.200 | 2.36×10¹⁷ | 0.0355 | 0.0248 | 0.0301 | 0.0699 | 0.0347 | 0.0525 |
| −0.180 | 5.11×10¹⁷ | 0.0768 | 0.0538 | 0.0651 | 0.1515 | 0.0751 | 0.1138 |
| −0.160 | 1.11×10¹⁸ | 0.1664 | 0.1165 | 0.1411 | 0.3280 | 0.1626 | 0.2465 |
| −0.140 | 2.40×10¹⁸ | 0.3601 | 0.2520 | 0.3052 | 0.7097 | 0.3519 | 0.5334 |
| −0.120 | 5.19×10¹⁸ | 0.7776 | 0.5442 | 0.6592 | 1.5324 | 0.7598 | 1.1524 |
| −0.100 | 1.12×10¹⁹ | 1.6718 | 1.1703 | 1.4178 | 3.2939 | 1.6332 | 2.4798 |
| −0.080 | 2.41×10¹⁹ | 3.5614 | 2.4939 | 3.0217 | 7.0123 | 3.4764 | 5.2920 |
| −0.060 | 5.12×10¹⁹ | 7.4406 | 5.2138 | 6.3198 | 14.6303 | 7.2514 | 11.0979 |

Between those rows, the 1.0×10¹⁷ holes per cm³ of a net doping of 10¹⁷ have this σ/τ, in the same unit:

```
    0.015042     0.010527     0.012751
    0.010527     0.029653     0.014704
    0.012751     0.014704     0.022277
```

Dividing by ne²/mₑ = 0.2818, also in that unit, gives 1/m in 1/mₑ:

```
    0.05338     0.03736     0.04525
    0.03736     0.10523     0.05218
    0.04525     0.05218     0.07905
```

Its principal masses are 5.8 along [0 1 1], 22 along (−0.45, 0.73, −0.52) and over 30 along (0.78, 0.04, −0.62). The conductivity mass of grains side by side is their harmonic mean, 12.6 mₑ. The Fermi level lies 0.222 eV from the edge, inside the gap, where one parabolic band of free electrons would hold 4.65×10¹⁵ per cm³. The density-of-states mass is therefore (1.00×10¹⁷/4.65×10¹⁵)^(2/3) = 7.74 mₑ.

With four different tenths of the k-points left out of the fit, though never the two at the edges, the conductivity mass is 12.69, 12.75, 12.92 and 12.71. Its largest change, 0.29 mₑ, is taken as the error from the sampling.

For electrons at 300 K, BoltzTraP2 returned these densities and conductivities, with σ/τ in 10¹⁶ S/(m s):

| Fermi level into the band (eV) | Electrons per cm³ | xx | xy | xz | yy | yz | zz |
| --- | --- | --- | --- | --- | --- | --- | --- |
| −0.300 | 1.19×10¹⁶ | 0.0003 | −0.0001 | −0.0001 | 0.0004 | 0.0000 | 0.0003 |
| −0.280 | 2.58×10¹⁶ | 0.0006 | −0.0003 | −0.0001 | 0.0008 | −0.0001 | 0.0007 |
| −0.260 | 5.60×10¹⁶ | 0.0014 | −0.0007 | −0.0003 | 0.0018 | −0.0002 | 0.0015 |
| −0.240 | 1.21×10¹⁷ | 0.0030 | −0.0015 | −0.0006 | 0.0039 | −0.0004 | 0.0033 |
| −0.220 | 2.63×10¹⁷ | 0.0064 | −0.0032 | −0.0012 | 0.0086 | −0.0008 | 0.0071 |
| −0.200 | 5.70×10¹⁷ | 0.0139 | −0.0070 | −0.0026 | 0.0185 | −0.0018 | 0.0153 |
| −0.180 | 1.24×10¹⁸ | 0.0301 | −0.0151 | −0.0057 | 0.0401 | −0.0039 | 0.0331 |
| −0.160 | 2.68×10¹⁸ | 0.0651 | −0.0327 | −0.0123 | 0.0869 | −0.0085 | 0.0717 |
| −0.140 | 5.79×10¹⁸ | 0.1406 | −0.0707 | −0.0266 | 0.1878 | −0.0183 | 0.1549 |
| −0.120 | 1.25×10¹⁹ | 0.3029 | −0.1522 | −0.0574 | 0.4046 | −0.0395 | 0.3337 |
| −0.100 | 2.70×10¹⁹ | 0.6476 | −0.3254 | −0.1227 | 0.8651 | −0.0845 | 0.7135 |
| −0.080 | 5.76×10¹⁹ | 1.3633 | −0.6852 | −0.2583 | 1.8211 | −0.1778 | 1.5023 |

Between those rows, the 1.0×10¹⁷ electrons per cm³ of a net doping of 10¹⁷ have this σ/τ, in the same unit:

```
    0.002434    -0.001223    -0.000461
   -0.001223     0.003251    -0.000318
   -0.000461    -0.000318     0.002681
```

Dividing by ne²/mₑ = 0.2818, also in that unit, gives 1/m in 1/mₑ:

```
    0.00864    -0.00434    -0.00164
   -0.00434     0.01154    -0.00113
   -0.00164    -0.00113     0.00951
```

Its principal masses are over 30 along [−1 1 0], over 30 along (−0.30, −0.23, 0.92) and over 30 along [1 1 1]. The conductivity mass of grains side by side is their harmonic mean, 101 mₑ, which says only that the band is flat and its carriers are localised. The Fermi level lies 0.245 eV from the edge, inside the gap, where one parabolic band of free electrons would hold 1.92×10¹⁵ per cm³. The density-of-states mass is therefore (1.00×10¹⁷/1.92×10¹⁵)^(2/3) = 13.9 mₑ.

With four different tenths of the k-points left out of the fit, though never the two at the edges, the conductivity mass is 101.2, 101.9, 101.2 and 101.4. Its largest change, 0.90 mₑ, is taken as the error from the sampling. BoltzTraP2's four fits and sums, for both carriers, took 15 s on 4 CPUs (AMD EPYC).

Hotter carriers reach further from the edge, where a band is no longer a parabola and other valleys begin:

| Carriers | T (K) | Lightest | Middle | Heaviest | Conductivity mass | Density-of-states mass |
| --- | --- | --- | --- | --- | --- | --- |
| holes | 300 | 5.76 | 22.2 | over 30 | 12.6 | 7.74 |
| holes | 600 | 12.6 | over 30 | over 30 | 26.4 | 6.20 |
| holes | 900 | 21.0 | over 30 | over 30 | over 30 | 5.25 |
| electrons | 300 | over 30 | over 30 | over 30 | over 30 | 13.9 |
| electrons | 600 | over 30 | over 30 | over 30 | over 30 | 8.34 |
| electrons | 900 | over 30 | over 30 | over 30 | over 30 | 5.92 |

### The undoped crystal

A band holds carriers as N = 2(m kT/2πħ²)^(3/2) levels at its edge would, with m the density-of-states mass above. Heat then excites nᵢ = √(N_c N_v) exp(−E_g/2kT) of each kind. The gap is 2.812 + 1.804 = 4.616 eV, with the correction from the dielectric-dependent hybrid of r²SCAN, and is kept at its value for atoms at rest. Hybrids differ in how much exact exchange they mix in, and so in the gap. In the calculation of this polymorph's optics, HSE06 widens it by 3.649 − 2.819 = 0.830 eV. That would multiply nᵢ at 300 K by exp((1.804 − 0.830) eV/2kT), which is about 1.5×10⁸, and shows how uncertain nᵢ is.

| T (K) | N_c (per cm³) | N_v (per cm³) | E_g/2kT | nᵢ (per cm³) | Fermi level above the valence top (eV) |
| --- | --- | --- | --- | --- | --- |
| 300 | 1.31×10²¹ | 5.40×10²⁰ | 89.27 | 1.42×10⁻¹⁸ | 2.297 |
| 600 | 1.71×10²¹ | 1.10×10²¹ | 44.64 | 56.4 | 2.296 |
| 900 | 1.88×10²¹ | 1.57×10²¹ | 29.76 | 2.05×10⁸ | 2.301 |

### Limits

A mass's error bar is its largest change when a tenth of the k-points is left out of the fit. That covers the sampling alone, and not the functional or the model. No Boltzmann mobility is given for holes. The holes' conductivity mass is over 3 electron masses, so they would go only about an atomic spacing between collisions, and band transport doesn't describe them. No Boltzmann mobility is given for electrons. The electrons' conductivity mass is over 3 electron masses, so they would go only about an atomic spacing between collisions, and band transport doesn't describe them. Whether the crystal can be doped is a question for its defects.
